# Simulated properties of KTlV6Ag2Au2O18, polymorph F2

The nominal charges in KTlV6Ag2Au2O18 are K +1, Tl +1, V +5, Ag +1, Au +1 and O -2. A structure search gave the polymorphs and their orderings their names. “The learned potential” is the interatomic potential of that search. Our DFT code, like VASP, is a plane-wave DFT code. These logs supplement a report on the compound, whose other calculations supply the inputs that aren't derived here.

F2-1, one ordering of polymorph F2, as relaxed in r²SCAN+rVV10 with no U, in fractional coordinates:
P1; a 8.601, b 9.832, c 10.652, α 110.8, β 104.2, γ 91.9
K 0.001 0.493 0.163
K 0.002 0.505 0.506
Tl 0.844 0.078 0.312
Tl 0.835 0.057 0.676
V 0.570 0.342 0.544
V 0.255 0.268 0.624
V 0.437 0.616 0.776
V 0.738 0.703 0.699
V 0.566 0.341 0.878
V 0.249 0.281 0.961
V 0.440 0.625 0.114
V 0.738 0.706 0.030
V 0.572 0.347 0.214
V 0.244 0.271 0.293
V 0.436 0.613 0.443
V 0.740 0.707 0.365
Ag 0.423 0.961 0.727
Ag 0.118 0.644 0.903
Ag 0.418 0.962 0.050
Ag 0.416 0.959 0.390
Au 0.908 0.379 0.772
Au 0.101 0.913 0.823
Au 0.106 0.907 0.158
Au 0.108 0.906 0.490
O 0.696 0.655 0.840
O 0.253 0.519 0.711
O 0.604 0.171 0.494
O 0.951 0.724 0.746
O 0.318 0.303 0.482
O 0.061 0.264 0.575
O 0.509 0.373 0.709
O 0.764 0.441 0.624
O 0.505 0.591 0.615
O 0.280 0.081 0.570
O 0.693 0.869 0.741
O 0.403 0.789 0.824
O 0.693 0.658 0.174
O 0.251 0.532 0.043
O 0.606 0.171 0.826
O 0.948 0.725 0.080
O 0.311 0.307 0.814
O 0.052 0.296 0.905
O 0.493 0.369 0.041
O 0.743 0.446 0.954
O 0.497 0.598 0.949
O 0.261 0.095 0.904
O 0.692 0.872 0.075
O 0.414 0.799 0.167
O 0.701 0.653 0.507
O 0.253 0.516 0.380
O 0.598 0.173 0.168
O 0.948 0.725 0.408
O 0.290 0.311 0.148
O 0.051 0.268 0.268
O 0.512 0.377 0.379
O 0.755 0.440 0.274
O 0.499 0.592 0.281
O 0.272 0.086 0.233
O 0.695 0.874 0.414
O 0.406 0.787 0.495
K has 9 O at 2.62–3.11 Å (uncounted ones from 3.16); Tl has 5 or 6 O at 2.56–3.11 Å; V has 4 or 5 O at 1.61–2.14 Å (uncounted ones from 2.19); Ag has 4 or 6 O at 2.27–2.63 Å; Au has 2 O at 1.99–2.06 Å.
By those neighbours, the K polyhedra share faces with one another and form isolated groups; the Tl polyhedra share edges with one another and form isolated groups; the V polyhedra share corners and edges with one another and form chains; the Ag polyhedra share edges with one another and form isolated groups and chains; no two Au share an anion. All the bonds between cations and anions together form a three-dimensional network.

F2-2, an ordering of polymorph F2, as relaxed in r²SCAN+rVV10 with no U, in fractional coordinates:
P1; a 8.607, b 9.876, c 10.641, α 111.2, β 104.2, γ 91.9
K 0.001 0.489 0.160
K 0.002 0.504 0.505
Tl 0.841 0.083 0.314
Tl 0.840 0.054 0.679
V 0.570 0.341 0.541
V 0.250 0.272 0.625
V 0.441 0.616 0.776
V 0.741 0.698 0.697
V 0.568 0.341 0.877
V 0.252 0.270 0.956
V 0.437 0.629 0.115
V 0.735 0.710 0.033
V 0.568 0.350 0.212
V 0.247 0.268 0.290
V 0.432 0.614 0.442
V 0.743 0.705 0.365
Ag 0.428 0.959 0.725
Ag 0.421 0.962 0.051
Ag 0.419 0.961 0.396
Ag 0.901 0.377 0.776
Au 0.107 0.636 0.903
Au 0.106 0.905 0.825
Au 0.105 0.909 0.167
Au 0.108 0.908 0.486
O 0.698 0.653 0.842
O 0.262 0.513 0.701
O 0.605 0.171 0.486
O 0.961 0.714 0.762
O 0.313 0.301 0.480
O 0.055 0.271 0.588
O 0.512 0.370 0.707
O 0.756 0.441 0.612
O 0.510 0.594 0.615
O 0.275 0.086 0.569
O 0.704 0.866 0.745
O 0.404 0.787 0.822
O 0.687 0.657 0.173
O 0.240 0.545 0.033
O 0.604 0.170 0.825
O 0.941 0.732 0.099
O 0.312 0.307 0.814
O 0.057 0.281 0.914
O 0.494 0.374 0.040
O 0.750 0.442 0.946
O 0.498 0.598 0.949
O 0.268 0.085 0.896
O 0.687 0.875 0.076
O 0.419 0.803 0.171
O 0.714 0.656 0.511
O 0.247 0.524 0.383
O 0.600 0.178 0.166
O 0.950 0.726 0.403
O 0.298 0.310 0.146
O 0.054 0.269 0.264
O 0.503 0.379 0.376
O 0.750 0.448 0.277
O 0.491 0.595 0.280
O 0.272 0.084 0.228
O 0.697 0.872 0.416
O 0.411 0.790 0.499
K has 8 or 9 O at 2.61–2.94 Å; Tl has 4 or 6 O at 2.56–3.04 Å (uncounted ones from 3.08); V has 4 or 5 O at 1.62–2.13 Å (uncounted ones from 2.20); Ag has 4 or 6 O at 2.19–2.61 Å; Au has 2 O at 1.99–2.09 Å.
By those neighbours, the K polyhedra share faces with one another and form isolated groups; the Tl polyhedra share corners with one another and form isolated groups; the V polyhedra share corners and edges with one another and form chains; the Ag polyhedra share edges with one another and form isolated groups and chains; the Au polyhedra share corners with one another and form isolated groups. All the bonds between cations and anions together form a three-dimensional network.

A calculation below may use another cell or other axes, or relax the structure again.

## Charges and bonding of KTlV6Ag2Au2O18 in polymorph F2

Values are for ordering F2-1 (P1) alone. It stands for 94% of this polymorph's weight at 300 K, which includes any orderings that have no DFT of their own.

Bader's analysis divides space at the surfaces across which the electron density has no gradient, so that each nucleus has a basin. The basins were found in the density of all electrons, rebuilt from the projector-augmented waves, with the weights of Yu and Trinkle in critic2. The smooth valence density was then added up in them, since a grid can't resolve the cusps at the nuclei.

The cell has 60 atoms, and these vectors in Å, which fix the axes x, y and z and all fractional coordinates: a₁ = (8.6013, 0.0207, 0.0496); a₂ = (-0.3577, 9.8256, 0.0092); a₃ = (-2.6553, -3.8913, 9.5539). The density is that of r²SCAN+rVV10 in VASP at 600 eV, on a 2×2×2 mesh of k-points, and is tabulated on a grid of 128×144×160 points.

```
       N       E                     dE             d eps       ncg     rms          rms(c)
DAV:   1    -0.911842993675E+03   -0.91184E+03   -0.13770E+01  9648   0.258E+01    0.100E+01
DAV:   2    -0.912257111019E+03   -0.41412E+00   -0.45288E+00 10152   0.294E+01    0.107E+01
DAV:   3    -0.911192323948E+03    0.10648E+01   -0.15204E+00 10056   0.196E+01    0.424E+00
DAV:   4    -0.911238784529E+03   -0.46461E-01   -0.38107E-01 10208   0.530E+00    0.176E+00
DAV:   5    -0.911216075889E+03    0.22709E-01   -0.14204E-01 10224   0.486E+00    0.783E-01
DAV:   6    -0.911211817254E+03    0.42586E-02   -0.29770E-02 10376   0.177E+00    0.339E-01
DAV:   7    -0.911212431808E+03   -0.61455E-03   -0.89667E-03 10528   0.774E-01    0.225E-01
DAV:   8    -0.911212418577E+03    0.13231E-04   -0.30520E-03  9928   0.603E-01    0.139E-01
DAV:   9    -0.911212431968E+03   -0.13391E-04   -0.84778E-04  8848   0.261E-01    0.580E-02
DAV:  10    -0.911212464621E+03   -0.32653E-04   -0.33377E-04  8096   0.150E-01    0.301E-02
DAV:  11    -0.911212468718E+03   -0.40973E-05   -0.10942E-04  5760   0.116E-01
   1 F= -.91121247E+03 E0= -.91121247E+03  d E =-.102035E-83
```

This is critic2's table, with the atoms in order of atomic number. Volumes are in bohr³, each of 0.14818 Å³. The last column has the valence electrons in each basin, and the columns cp, ncp and mult, which label the sites, aren't used. Nor are Pop and Lap, the sums of the whole density and its Laplacian, which the cusps spoil.

```
* Integrated atomic properties
# Integrable properties 1 to 4
# Id   cp   ncp   Name  Z   mult     Volume            Pop             Lap          electrons
  1    1    1      O    8   --   7.82018564E+01  9.09809075E+00 -2.50879601E-01  7.10218045E+00
  2    2    2      O    8   --   8.81718674E+01  8.93519836E+00 -6.00431603E-02  6.96219776E+00
  3    3    3      O    8   --   9.68832172E+01  8.87112327E+00 -9.42184853E-01  6.87694632E+00
  4    4    4      O    8   --   8.55684845E+01  8.95974764E+00 -7.00908427E-01  6.97545095E+00
  5    5    5      O    8   --   7.75307344E+01  9.08483496E+00 -3.87030351E-01  7.11124217E+00
  6    6    6      O    8   --   9.45805221E+01  8.92806023E+00 -4.96530936E-01  6.86347111E+00
  7    7    7      O    8   --   7.41251289E+01  9.14633012E+00 -2.83911460E+00  7.16537150E+00
  8    8    8      O    8   --   8.40432820E+01  8.96126004E+00 -5.78134392E-02  6.97972023E+00
  9    9    9      O    8   --   7.30481336E+01  9.13556414E+00 -2.97654474E+00  7.16184510E+00
  10   10   10     O    8   --   8.09140936E+01  8.94577524E+00 -2.42354117E-01  6.96022411E+00
  11   11   11     O    8   --   1.03617924E+02  8.81266130E+00  1.31592305E+00  6.83849900E+00
  12   12   12     O    8   --   8.75961646E+01  8.88996974E+00  3.73475319E-01  6.91244114E+00
  13   13   13     O    8   --   7.82596460E+01  9.15082241E+00 -2.43828619E-01  7.12134750E+00
  14   14   14     O    8   --   8.67846322E+01  9.00204631E+00 -7.61371602E-02  6.97789568E+00
  15   15   15     O    8   --   1.17669818E+02  8.85226799E+00 -2.34791000E-01  6.89165416E+00
  16   16   16     O    8   --   8.98055035E+01  8.92353587E+00 -9.12065880E-01  6.95861061E+00
  17   17   17     O    8   --   7.78377387E+01  9.13785546E+00 -8.16860311E-01  7.10559566E+00
  18   18   18     O    8   --   9.94153287E+01  8.87011408E+00  5.90914024E-01  6.89994090E+00
  19   19   19     O    8   --   7.70047359E+01  9.16840203E+00 -2.78220134E+00  7.16832126E+00
  20   20   20     O    8   --   8.97759116E+01  8.92114791E+00 -5.06838546E-01  6.93603002E+00
  21   21   21     O    8   --   7.19487248E+01  9.15501198E+00 -1.47967993E+00  7.15686247E+00
  22   22   22     O    8   --   8.36023627E+01  8.89910701E+00 -4.26271381E-01  6.93301619E+00
  23   23   23     O    8   --   1.04562535E+02  8.80429176E+00 -8.60094428E-01  6.83860097E+00
  24   24   24     O    8   --   8.46656014E+01  8.96807853E+00 -2.11686645E+00  6.89836391E+00
  25   25   25     O    8   --   7.95026971E+01  9.17224071E+00  3.97085589E-01  7.12654603E+00
  26   26   26     O    8   --   9.69581182E+01  8.93686359E+00 -7.59586238E-01  6.96935252E+00
  27   27   27     O    8   --   1.11213892E+02  8.90697835E+00 -1.19854967E+00  6.90043150E+00
  28   28   28     O    8   --   9.52247793E+01  8.93501757E+00 -4.18613796E-01  6.95384545E+00
  29   29   29     O    8   --   8.49335895E+01  9.12476349E+00 -3.11156594E+00  7.10755530E+00
  30   30   30     O    8   --   1.19395033E+02  8.82354288E+00  1.32062074E+00  6.85497223E+00
  31   31   31     O    8   --   7.73921833E+01  9.12708195E+00 -6.77337544E+00  7.16374863E+00
  32   32   32     O    8   --   1.00769650E+02  8.90454547E+00 -7.52852377E+00  6.93374383E+00
  33   33   33     O    8   --   7.48210760E+01  9.18238931E+00 -2.96318717E+00  7.16773790E+00
  34   34   34     O    8   --   8.34030028E+01  8.92835348E+00  6.05978900E-02  6.95137491E+00
  35   35   35     O    8   --   9.00200908E+01  8.89793174E+00 -2.95956955E+00  6.87693458E+00
  36   36   36     O    8   --   9.07603106E+01  8.94368103E+00  1.70133480E-01  6.89994832E+00
  37   37   37     K    19  --   1.24830929E+02  2.00828272E+01  4.69859208E+00  8.12000638E+00
  38   38   38     K    19  --   1.20506151E+02  1.79375605E+01 -2.93900928E+00  8.12539587E+00
  39   39   39     V    23  --   4.54655063E+01  2.27341987E+01  7.92169319E+00  1.07361031E+01
  40   40   40     V    23  --   4.58285089E+01  1.99742004E+01 -8.39537645E-02  1.07424315E+01
  41   41   41     V    23  --   4.51799742E+01  2.13131993E+01  4.59917952E+00  1.07528678E+01
  42   42   42     V    23  --   4.55177954E+01  1.98213834E+01  6.29959976E-01  1.07336437E+01
  43   43   43     V    23  --   4.63458583E+01  2.00545778E+01  5.42897977E-01  1.07633800E+01
  44   44   44     V    23  --   4.54893789E+01  2.02822157E+01 -9.59668075E-01  1.07159796E+01
  45   45   45     V    23  --   4.49294122E+01  2.12948665E+01  2.37820938E+00  1.07513523E+01
  46   46   46     V    23  --   4.53726342E+01  1.99142815E+01  3.85533663E-01  1.07334861E+01
  47   47   47     V    23  --   4.71278237E+01  2.17601454E+01  7.40632600E+00  1.07634202E+01
  48   48   48     V    23  --   4.62598653E+01  2.14584111E+01  1.99115197E+00  1.07382727E+01
  49   49   49     V    23  --   4.56113020E+01  2.03131300E+01  1.80470197E+00  1.07506282E+01
  50   50   50     V    23  --   4.56553617E+01  1.99953087E+01  1.26543012E-01  1.07424860E+01
  51   51   51     Ag   47  --   1.19716156E+02  4.55161143E+01  5.49956842E-01  1.81916868E+01
  52   52   52     Ag   47  --   1.17432798E+02  4.47440247E+01 -1.16623732E+00  1.83025995E+01
  53   53   53     Ag   47  --   1.17565199E+02  4.44592219E+01  1.62574939E+00  1.81954296E+01
  54   54   54     Ag   47  --   1.17015800E+02  4.49622453E+01  2.58243691E-01  1.81881942E+01
  55   55   55     Au   79  --   1.36261221E+02  7.33047228E+01  2.04332633E+00  1.84011160E+01
  56   56   56     Au   79  --   1.72008596E+02  7.47868036E+01  7.00663022E-01  1.85189229E+01
  57   57   57     Au   79  --   1.71366005E+02  7.22538108E+01  3.71841149E-01  1.85179343E+01
  58   58   58     Au   79  --   1.67408190E+02  7.45512244E+01 -1.21551899E+00  1.85180582E+01
  59   59   59     Tl   81  --   1.85017981E+02  8.35993449E+01  6.77928545E+00  1.41376475E+01
  60   60   60     Tl   81  --   1.72612332E+02  8.63556311E+01  2.44379355E+00  1.41569407E+01
------------------------------------------------------------------------------------------------
  Sum                            5.46053315E+03  1.25497414E+03  1.47890589E-11  5.72000004E+02
```

critic2 took 10.7 s, reading the grids included, with 16 threads (AMD EPYC).

The basins hold 572.000 of the cell's 572 valence electrons, and fill 809.17 of its 809.17 Å³. An atom's charge is the valence count that the calculation gives it, less the electrons N in its basin. Its radius is that of a sphere of the basin's volume.

| Site | Atoms | Fractional position | Valence | N | Charge (e) | Volume (Å³) | Radius (Å) |
| --- | --- | --- | --- | --- | --- | --- | --- |
| K1 | 1 | 0.001 0.493 0.163 | 9 | 8.120 | +0.880 | 18.50 | 1.64 |
| K2 | 1 | 0.002 0.505 0.506 | 9 | 8.125 | +0.875 | 17.86 | 1.62 |
| Tl1 | 1 | 0.844 0.078 0.312 | 15 | 14.138 | +0.862 | 27.42 | 1.87 |
| Tl2 | 1 | 0.835 0.057 0.676 | 15 | 14.157 | +0.843 | 25.58 | 1.83 |
| V1 | 1 | 0.570 0.342 0.544 | 13 | 10.736 | +2.264 | 6.74 | 1.17 |
| V2 | 1 | 0.255 0.268 0.624 | 13 | 10.742 | +2.258 | 6.79 | 1.17 |
| V3 | 1 | 0.437 0.616 0.776 | 13 | 10.753 | +2.247 | 6.69 | 1.17 |
| V4 | 1 | 0.738 0.704 0.699 | 13 | 10.734 | +2.266 | 6.75 | 1.17 |
| V5 | 1 | 0.566 0.341 0.878 | 13 | 10.763 | +2.237 | 6.87 | 1.18 |
| V6 | 1 | 0.249 0.281 0.961 | 13 | 10.716 | +2.284 | 6.74 | 1.17 |
| V7 | 1 | 0.440 0.625 0.114 | 13 | 10.751 | +2.249 | 6.66 | 1.17 |
| V8 | 1 | 0.738 0.706 0.030 | 13 | 10.733 | +2.267 | 6.72 | 1.17 |
| V9 | 1 | 0.572 0.347 0.214 | 13 | 10.763 | +2.237 | 6.98 | 1.19 |
| V10 | 1 | 0.244 0.271 0.293 | 13 | 10.738 | +2.262 | 6.86 | 1.18 |
| V11 | 1 | 0.436 0.613 0.443 | 13 | 10.751 | +2.249 | 6.76 | 1.17 |
| V12 | 1 | 0.740 0.707 0.365 | 13 | 10.742 | +2.258 | 6.77 | 1.17 |
| Ag1 | 1 | 0.423 0.961 0.727 | 19 | 18.192 | +0.808 | 17.74 | 1.62 |
| Ag2 | 1 | 0.118 0.644 0.903 | 19 | 18.303 | +0.697 | 17.40 | 1.61 |
| Ag3 | 1 | 0.418 0.962 0.050 | 19 | 18.195 | +0.805 | 17.42 | 1.61 |
| Ag4 | 1 | 0.416 0.959 0.390 | 19 | 18.188 | +0.812 | 17.34 | 1.61 |
| Au1 | 1 | 0.908 0.379 0.772 | 19 | 18.401 | +0.599 | 20.19 | 1.69 |
| Au2 | 1 | 0.101 0.913 0.823 | 19 | 18.519 | +0.481 | 25.49 | 1.83 |
| Au3 | 1 | 0.106 0.907 0.158 | 19 | 18.518 | +0.482 | 25.39 | 1.82 |
| Au4 | 1 | 0.108 0.906 0.490 | 19 | 18.518 | +0.482 | 24.81 | 1.81 |
| O1 | 1 | 0.696 0.655 0.840 | 6 | 7.102 | -1.102 | 11.59 | 1.40 |
| O2 | 1 | 0.253 0.519 0.711 | 6 | 6.962 | -0.962 | 13.07 | 1.46 |
| O3 | 1 | 0.604 0.171 0.494 | 6 | 6.877 | -0.877 | 14.36 | 1.51 |
| O4 | 1 | 0.951 0.724 0.746 | 6 | 6.976 | -0.976 | 12.68 | 1.45 |
| O5 | 1 | 0.318 0.303 0.482 | 6 | 7.111 | -1.111 | 11.49 | 1.40 |
| O6 | 1 | 0.061 0.264 0.575 | 6 | 6.864 | -0.864 | 14.02 | 1.50 |
| O7 | 1 | 0.509 0.373 0.709 | 6 | 7.165 | -1.165 | 10.98 | 1.38 |
| O8 | 1 | 0.764 0.441 0.624 | 6 | 6.980 | -0.980 | 12.45 | 1.44 |
| O9 | 1 | 0.505 0.591 0.615 | 6 | 7.162 | -1.162 | 10.82 | 1.37 |
| O10 | 1 | 0.280 0.081 0.570 | 6 | 6.960 | -0.960 | 11.99 | 1.42 |
| O11 | 1 | 0.693 0.869 0.741 | 6 | 6.838 | -0.838 | 15.35 | 1.54 |
| O12 | 1 | 0.403 0.789 0.824 | 6 | 6.912 | -0.912 | 12.98 | 1.46 |
| O13 | 1 | 0.693 0.658 0.174 | 6 | 7.121 | -1.121 | 11.60 | 1.40 |
| O14 | 1 | 0.251 0.532 0.043 | 6 | 6.978 | -0.978 | 12.86 | 1.45 |
| O15 | 1 | 0.606 0.171 0.826 | 6 | 6.892 | -0.892 | 17.44 | 1.61 |
| O16 | 1 | 0.948 0.725 0.080 | 6 | 6.959 | -0.959 | 13.31 | 1.47 |
| O17 | 1 | 0.311 0.307 0.814 | 6 | 7.106 | -1.106 | 11.53 | 1.40 |
| O18 | 1 | 0.052 0.296 0.905 | 6 | 6.900 | -0.900 | 14.73 | 1.52 |
| O19 | 1 | 0.493 0.369 0.041 | 6 | 7.168 | -1.168 | 11.41 | 1.40 |
| O20 | 1 | 0.743 0.446 0.954 | 6 | 6.936 | -0.936 | 13.30 | 1.47 |
| O21 | 1 | 0.497 0.598 0.949 | 6 | 7.157 | -1.157 | 10.66 | 1.37 |
| O22 | 1 | 0.261 0.095 0.904 | 6 | 6.933 | -0.933 | 12.39 | 1.44 |
| O23 | 1 | 0.692 0.872 0.075 | 6 | 6.839 | -0.839 | 15.49 | 1.55 |
| O24 | 1 | 0.414 0.799 0.167 | 6 | 6.898 | -0.898 | 12.55 | 1.44 |
| O25 | 1 | 0.701 0.653 0.507 | 6 | 7.127 | -1.127 | 11.78 | 1.41 |
| O26 | 1 | 0.253 0.516 0.380 | 6 | 6.969 | -0.969 | 14.37 | 1.51 |
| O27 | 1 | 0.598 0.173 0.168 | 6 | 6.900 | -0.900 | 16.48 | 1.58 |
| O28 | 1 | 0.948 0.725 0.408 | 6 | 6.954 | -0.954 | 14.11 | 1.50 |
| O29 | 1 | 0.290 0.311 0.148 | 6 | 7.108 | -1.108 | 12.59 | 1.44 |
| O30 | 1 | 0.051 0.268 0.268 | 6 | 6.855 | -0.855 | 17.69 | 1.62 |
| O31 | 1 | 0.512 0.377 0.379 | 6 | 7.164 | -1.164 | 11.47 | 1.40 |
| O32 | 1 | 0.755 0.440 0.274 | 6 | 6.934 | -0.934 | 14.93 | 1.53 |
| O33 | 1 | 0.499 0.592 0.281 | 6 | 7.168 | -1.168 | 11.09 | 1.38 |
| O34 | 1 | 0.272 0.086 0.233 | 6 | 6.951 | -0.951 | 12.36 | 1.43 |
| O35 | 1 | 0.695 0.874 0.414 | 6 | 6.877 | -0.877 | 13.34 | 1.47 |
| O36 | 1 | 0.406 0.787 0.495 | 6 | 6.900 | -0.900 | 13.45 | 1.48 |

For an error bar the charges were found again in r²SCAN with lighter settings: 500 eV, a 1×1×1 mesh, a grid of 108×120×128 points and no rVV10.

```
* Integrated atomic properties
# Integrable properties 1 to 4
# Id   cp   ncp   Name  Z   mult     Volume            Pop             Lap          electrons
  1    1    1      O    8   --   7.80330416E+01  9.04728207E+00 -1.71150990E-01  7.09803689E+00
  2    2    2      O    8   --   8.80329088E+01  8.93916787E+00  2.93851142E-03  6.95644954E+00
  3    3    3      O    8   --   9.67888644E+01  8.83679618E+00  2.59407426E-01  6.87319175E+00
  4    4    4      O    8   --   8.55944365E+01  8.94465042E+00  8.73705419E-01  6.97535585E+00
  5    5    5      O    8   --   7.73662280E+01  9.03570413E+00  2.09016747E+00  7.10766539E+00
  6    6    6      O    8   --   9.45048254E+01  8.80258695E+00  9.52219889E-01  6.85732154E+00
  7    7    7      O    8   --   7.40394700E+01  9.25423345E+00  1.60580318E-01  7.16371217E+00
  8    8    8      O    8   --   8.39643695E+01  8.97226846E+00 -4.53590341E-01  6.97538837E+00
  9    9    9      O    8   --   7.28402410E+01  9.12731069E+00  4.37541606E-01  7.15950094E+00
  10   10   10     O    8   --   8.07633274E+01  9.00551198E+00  2.61456901E+00  6.95558862E+00
  11   11   11     O    8   --   1.03666890E+02  8.82938087E+00  5.82116700E-01  6.83318146E+00
  12   12   12     O    8   --   8.75812562E+01  8.83371328E+00  2.28238389E+00  6.90903729E+00
  13   13   13     O    8   --   7.80895711E+01  9.14971160E+00  7.42706001E+00  7.11835331E+00
  14   14   14     O    8   --   8.67556008E+01  8.95822094E+00  6.54621619E-01  6.97378403E+00
  15   15   15     O    8   --   1.17586780E+02  8.81347780E+00 -5.17728219E-01  6.88698212E+00
  16   16   16     O    8   --   8.98049813E+01  8.98171337E+00  1.68833480E+00  6.95459618E+00
  17   17   17     O    8   --   7.76736792E+01  9.05782276E+00  9.70720324E-01  7.10093202E+00
  18   18   18     O    8   --   9.93108817E+01  8.82825958E+00 -1.28068817E+00  6.89655082E+00
  19   19   19     O    8   --   7.67523869E+01  9.22158208E+00 -3.83118289E-01  7.16740223E+00
  20   20   20     O    8   --   8.96599764E+01  8.88547836E+00 -1.81575900E-01  6.93158855E+00
  21   21   21     O    8   --   7.18664414E+01  9.11289872E+00  3.75913964E+00  7.15401798E+00
  22   22   22     O    8   --   8.34754901E+01  8.87401347E+00 -2.59086577E-01  6.92862896E+00
  23   23   23     O    8   --   1.04247527E+02  8.80180823E+00 -5.79236626E-01  6.83334646E+00
  24   24   24     O    8   --   8.45572126E+01  8.84484367E+00 -2.69432099E+00  6.89501632E+00
  25   25   25     O    8   --   7.93431035E+01  9.08349457E+00  6.18745314E+00  7.12300347E+00
  26   26   26     O    8   --   9.69959561E+01  8.92801175E+00  1.63398513E-01  6.96446692E+00
  27   27   27     O    8   --   1.11454830E+02  8.83723987E+00 -5.78491960E-02  6.89779657E+00
  28   28   28     O    8   --   9.52850005E+01  8.99938225E+00 -1.40388576E+00  6.95143061E+00
  29   29   29     O    8   --   8.46449981E+01  9.07224242E+00 -9.70989539E-01  7.10175638E+00
  30   30   30     O    8   --   1.19613409E+02  8.81888361E+00 -5.88300911E-01  6.85104717E+00
  31   31   31     O    8   --   7.71755467E+01  9.11856182E+00 -3.01860949E-01  7.16105311E+00
  32   32   32     O    8   --   1.00738042E+02  8.88891984E+00  8.17371617E-01  6.92801463E+00
  33   33   33     O    8   --   7.46108219E+01  9.41266488E+00  1.17998126E+00  7.16521415E+00
  34   34   34     O    8   --   8.32530330E+01  8.89917347E+00  2.73074106E+00  6.94723925E+00
  35   35   35     O    8   --   8.99543866E+01  9.15966019E+00  1.39193366E+00  6.87238339E+00
  36   36   36     O    8   --   9.06596207E+01  8.85946016E+00 -2.11601089E+01  6.89589426E+00
  37   37   37     K    19  --   1.24766451E+02  1.90913943E+01 -6.52019628E-01  8.11897349E+00
  38   38   38     K    19  --   1.20442668E+02  1.75528590E+01 -1.73308604E+00  8.12443419E+00
  39   39   39     V    23  --   4.57274020E+01  1.98430730E+01 -3.61496474E-01  1.07498606E+01
  40   40   40     V    23  --   4.60792960E+01  2.02553113E+01 -2.03636991E+00  1.07553220E+01
  41   41   41     V    23  --   4.54475308E+01  2.12350329E+01 -2.31358937E+00  1.07666506E+01
  42   42   42     V    23  --   4.58182753E+01  1.96176146E+01 -1.27861170E+00  1.07464614E+01
  43   43   43     V    23  --   4.65952443E+01  2.02219459E+01  1.12088300E+00  1.07752514E+01
  44   44   44     V    23  --   4.56965803E+01  2.16152044E+01 -7.83753321E-01  1.07264033E+01
  45   45   45     V    23  --   4.52130223E+01  1.96822706E+01 -4.87214692E-01  1.07662726E+01
  46   46   46     V    23  --   4.56655230E+01  2.08050425E+01 -4.82071937E+00  1.07461481E+01
  47   47   47     V    23  --   4.74236587E+01  1.96762646E+01  4.42432673E-02  1.07762168E+01
  48   48   48     V    23  --   4.65450375E+01  1.95563666E+01  1.46046124E-01  1.07513511E+01
  49   49   49     V    23  --   4.58912892E+01  2.02080285E+01 -5.37996230E-01  1.07640098E+01
  50   50   50     V    23  --   4.59436511E+01  2.31679899E+01 -3.44424675E+00  1.07557366E+01
  51   51   51     Ag   47  --   1.19689217E+02  4.47718702E+01 -3.14189335E-01  1.81890977E+01
  52   52   52     Ag   47  --   1.17443685E+02  4.43381741E+01  1.67993749E-01  1.83022001E+01
  53   53   53     Ag   47  --   1.17626571E+02  4.44637863E+01  1.46566157E+00  1.81942297E+01
  54   54   54     Ag   47  --   1.17004758E+02  7.80815586E+01  1.64351307E+01  1.81863322E+01
  55   55   55     Au   79  --   1.36241460E+02  7.26399371E+01 -2.74067336E-01  1.83972763E+01
  56   56   56     Au   79  --   1.71872292E+02  7.22642771E+01 -8.62235775E+00  1.85158833E+01
  57   57   57     Au   79  --   1.71162366E+02  7.41580626E+01  1.86086140E+00  1.85182383E+01
  58   58   58     Au   79  --   1.67448374E+02  7.68311219E+01 -2.85293957E-01  1.85190940E+01
  59   59   59     Tl   81  --   1.85240468E+02  7.62242710E+01 -1.92819652E+00  1.41365554E+01
  60   60   60     Tl   81  --   1.72863193E+02  7.42918609E+01  2.40949402E+00  1.41530745E+01
------------------------------------------------------------------------------------------------
  Sum                            5.46053315E+03  1.26382945E+03  2.47268872E-12  5.72000002E+02
```

critic2 took 8.7 s, reading the grids included, with 16 threads (Intel(R) Xeon(R) Processor).

Then they were found with those settings in the hybrid HSE06.

```
       N       E                     dE             d eps       ncg     rms          rms(c)
DAV:   1    -0.528247994258E+03   -0.52825E+03   -0.11403E+01  1232   0.325E+01    0.105E+01
DAV:   2    -0.527484205738E+03    0.76379E+00   -0.18231E+00  1264   0.144E+01    0.780E+00
DAV:   3    -0.527643655769E+03   -0.15945E+00   -0.88455E-01  1344   0.701E+00    0.643E+00
DAV:   4    -0.527573961608E+03    0.69694E-01   -0.18252E-01  1248   0.394E+00    0.479E+00
DAV:   5    -0.527586205140E+03   -0.12244E-01   -0.13675E-01  1184   0.188E+00    0.369E+00
DAV:   6    -0.527583925912E+03    0.22792E-02   -0.20941E-02   976   0.151E+00    0.286E+00
DAV:   7    -0.527583015616E+03    0.91030E-03   -0.82807E-03   800   0.811E-01    0.222E+00
DAV:   8    -0.527582802776E+03    0.21284E-03   -0.17138E-03   528   0.476E-01    0.180E+00
DAV:   9    -0.527582352391E+03    0.45038E-03   -0.15839E-03   512   0.327E-01    0.140E+00
DAV:  10    -0.527582330674E+03    0.21717E-04   -0.11252E-03   480   0.313E-01    0.105E+00
DAV:  11    -0.527582301448E+03    0.29226E-04   -0.89265E-04   432   0.208E-01    0.791E-01
DAV:  12    -0.527582317238E+03   -0.15790E-04   -0.68840E-04   432   0.271E-01    0.597E-01
DAV:  13    -0.527582350324E+03   -0.33087E-04   -0.61407E-04   432   0.179E-01    0.453E-01
DAV:  14    -0.527582390930E+03   -0.40606E-04   -0.50183E-04   432   0.222E-01
   1 F= -.52758239E+03 E0= -.52758239E+03  d E =-.587868E-56
```

```
* Integrated atomic properties
# Integrable properties 1 to 4
# Id   cp   ncp   Name  Z   mult     Volume            Pop             Lap          electrons
  1    1    1      O    8   --   7.81703228E+01  9.08076080E+00 -2.91428960E-01  7.13108125E+00
  2    2    2      O    8   --   8.82014099E+01  8.95937156E+00 -9.51282800E-03  6.97582634E+00
  3    3    3      O    8   --   9.70404868E+01  8.84810955E+00  1.08488471E-01  6.88458227E+00
  4    4    4      O    8   --   8.60212047E+01  8.96885541E+00  5.33567237E-01  6.99885306E+00
  5    5    5      O    8   --   7.74851365E+01  9.06874042E+00  2.27208072E+00  7.14033573E+00
  6    6    6      O    8   --   9.47199728E+01  8.81685874E+00  1.02520835E+00  6.87195921E+00
  7    7    7      O    8   --   7.41608684E+01  9.28653846E+00  2.40607108E-01  7.19573039E+00
  8    8    8      O    8   --   8.42413058E+01  8.99614178E+00 -4.62172616E-01  6.99903778E+00
  9    9    9      O    8   --   7.29079282E+01  9.15909609E+00  2.55185391E-01  7.19080061E+00
  10   10   10     O    8   --   8.11327702E+01  9.02699955E+00  1.91369212E+00  6.97693112E+00
  11   11   11     O    8   --   1.03999806E+02  8.84189711E+00  4.92027730E-01  6.84520508E+00
  12   12   12     O    8   --   8.78042240E+01  8.84554410E+00  2.33565840E+00  6.92000021E+00
  13   13   13     O    8   --   7.81780695E+01  9.18267377E+00  6.97121337E+00  7.15096455E+00
  14   14   14     O    8   --   8.69273107E+01  8.97800170E+00  5.85753098E-01  6.99281794E+00
  15   15   15     O    8   --   1.18148381E+02  8.82865607E+00 -5.62919540E-01  6.90226595E+00
  16   16   16     O    8   --   9.02852722E+01  9.00617289E+00  1.83443106E+00  6.97855029E+00
  17   17   17     O    8   --   7.78330056E+01  9.09039386E+00  6.52891470E-01  7.13327112E+00
  18   18   18     O    8   --   9.97516036E+01  8.84816023E+00 -1.23629484E+00  6.91518484E+00
  19   19   19     O    8   --   7.68078830E+01  9.25446616E+00 -2.53192329E-01  7.20006595E+00
  20   20   20     O    8   --   8.97721228E+01  8.90676715E+00 -5.41598336E-02  6.95282542E+00
  21   21   21     O    8   --   7.19990870E+01  9.14455811E+00  3.59685834E+00  7.18514562E+00
  22   22   22     O    8   --   8.38013670E+01  8.89352817E+00 -2.04345960E-01  6.94718101E+00
  23   23   23     O    8   --   1.04599614E+02  8.81542057E+00 -4.04173413E-01  6.84679521E+00
  24   24   24     O    8   --   8.47548629E+01  8.85568929E+00 -2.66548840E+00  6.90486029E+00
  25   25   25     O    8   --   7.94411044E+01  9.11630681E+00  5.52911718E+00  7.15541183E+00
  26   26   26     O    8   --   9.71023430E+01  8.94864402E+00  1.43900575E-01  6.98461619E+00
  27   27   27     O    8   --   1.11879624E+02  8.85176970E+00 -4.12043154E-02  6.91349645E+00
  28   28   28     O    8   --   9.56417749E+01  9.02212466E+00 -1.49354446E+00  6.97365965E+00
  29   29   29     O    8   --   8.47273017E+01  9.10522186E+00 -1.52240434E+00  7.13434859E+00
  30   30   30     O    8   --   1.19992245E+02  8.83310067E+00 -5.93033940E-01  6.86472517E+00
  31   31   31     O    8   --   7.72606354E+01  9.15139709E+00 -2.50447016E-01  7.19362210E+00
  32   32   32     O    8   --   1.00763625E+02  8.90566543E+00  4.89698844E-01  6.94598052E+00
  33   33   33     O    8   --   7.46905127E+01  9.44467112E+00  1.23681632E+00  7.19688722E+00
  34   34   34     O    8   --   8.36527719E+01  8.92190369E+00  2.70034904E+00  6.96932702E+00
  35   35   35     O    8   --   9.02402047E+01  9.17613370E+00  1.25106787E+00  6.88836800E+00
  36   36   36     O    8   --   9.09065165E+01  8.87128039E+00 -1.91435822E+01  6.90720852E+00
  37   37   37     K    19  --   1.24842230E+02  1.90892708E+01 -9.25703727E-01  8.11696556E+00
  38   38   38     K    19  --   1.20549472E+02  1.75503345E+01 -1.51372813E+00  8.12221287E+00
  39   39   39     V    23  --   4.54360908E+01  1.97753743E+01 -3.96046192E-01  1.06819735E+01
  40   40   40     V    23  --   4.57884980E+01  2.01885873E+01 -1.83807154E+00  1.06875546E+01
  41   41   41     V    23  --   4.51715462E+01  2.11665505E+01 -2.14247745E+00  1.07000513E+01
  42   42   42     V    23  --   4.55209245E+01  1.95482471E+01 -1.29200847E+00  1.06784979E+01
  43   43   43     V    23  --   4.63446255E+01  2.01605297E+01  1.07677845E+00  1.07134961E+01
  44   44   44     V    23  --   4.53518300E+01  2.15391172E+01  2.40902475E-02  1.06540997E+01
  45   45   45     V    23  --   4.49287976E+01  1.96125922E+01 -4.22963819E-01  1.06988764E+01
  46   46   46     V    23  --   4.53926723E+01  2.07383888E+01 -4.71708275E+00  1.06803179E+01
  47   47   47     V    23  --   4.71694493E+01  1.96178462E+01 -7.69435953E-03  1.07148623E+01
  48   48   48     V    23  --   4.62430328E+01  1.94874485E+01  4.10878988E-01  1.06840313E+01
  49   49   49     V    23  --   4.56214620E+01  2.01417753E+01 -4.43651191E-01  1.06989355E+01
  50   50   50     V    23  --   4.56656253E+01  2.31008680E+01 -2.58275246E+00  1.06897914E+01
  51   51   51     Ag   47  --   1.19365444E+02  4.47919668E+01  1.27191397E-01  1.82085558E+01
  52   52   52     Ag   47  --   1.17001968E+02  4.43446740E+01  5.56196569E-01  1.83084215E+01
  53   53   53     Ag   47  --   1.17324209E+02  4.44821219E+01  1.43802821E+00  1.82120316E+01
  54   54   54     Ag   47  --   1.16785376E+02  7.81034964E+01  1.43947175E+01  1.82075871E+01
  55   55   55     Au   79  --   1.35694744E+02  7.26420645E+01 -2.59924180E-01  1.83991120E+01
  56   56   56     Au   79  --   1.71148504E+02  7.22547291E+01 -8.66811375E+00  1.85066153E+01
  57   57   57     Au   79  --   1.70415205E+02  7.41478979E+01  1.61793994E+00  1.85087411E+01
  58   58   58     Au   79  --   1.66770594E+02  7.68218872E+01  5.59986041E-02  1.85108136E+01
  59   59   59     Tl   81  --   1.84659063E+02  7.62029452E+01 -1.83146087E+00  1.41166700E+01
  60   60   60     Tl   81  --   1.72299111E+02  7.42697852E+01  2.35915123E+00  1.41318652E+01
------------------------------------------------------------------------------------------------
  Sum                            5.46053315E+03  1.26383012E+03 -6.20614671E-12  5.72000002E+02
```

The error bar is the root of the sum of the squares of the two changes in each element's mean. It covers the settings and the choice between these two functionals, and not the choice of how to divide space.

| Element | First run (e) | Lighter settings (e) | HSE06 (e) | ± |
| --- | --- | --- | --- | --- |
| K | +0.877 | +0.878 | +0.880 | 0.002 |
| Tl | +0.853 | +0.855 | +0.876 | 0.021 |
| V | +2.256 | +2.243 | +2.310 | 0.068 |
| Ag | +0.781 | +0.782 | +0.766 | 0.016 |
| Au | +0.511 | +0.512 | +0.519 | 0.006 |
| O | -0.992 | -0.988 | -1.010 | 0.023 |

Hirshfeld's rule divides space otherwise. It shares the density at each point among the atoms in proportion to their free, neutral densities, and usually gives smaller charges. Here it was applied to the smooth valence density of the first run.

```
* Integrated atomic properties
# Integrable properties 1 to 4
# Id   cp   ncp   Name  Z   mult     Volume            Pop             Lap          electrons
  1    1    1      O    8   --   5.11036593E+01  8.28374417E+00 -2.21398599E+00  6.29121222E+00
  2    2    2      O    8   --   5.91460667E+01  8.25861896E+00 -1.83116707E+00  6.28797289E+00
  3    3    3      O    8   --   6.44922054E+01  8.26930231E+00 -1.58834201E+00  6.27667387E+00
  4    4    4      O    8   --   5.76197627E+01  8.27679670E+00 -1.78010816E+00  6.29265974E+00
  5    5    5      O    8   --   5.04049290E+01  8.25394682E+00 -2.27184660E+00  6.28378986E+00
  6    6    6      O    8   --   6.53311149E+01  8.35421903E+00 -1.55808811E+00  6.29112119E+00
  7    7    7      O    8   --   4.81331002E+01  8.26119288E+00 -2.41630673E+00  6.28367606E+00
  8    8    8      O    8   --   5.62293263E+01  8.25162938E+00 -1.90418137E+00  6.27087224E+00
  9    9    9      O    8   --   4.72625030E+01  8.24427607E+00 -2.43176725E+00  6.27420417E+00
  10   10   10     O    8   --   5.46855737E+01  8.26661933E+00 -1.78112428E+00  6.28130023E+00
  11   11   11     O    8   --   6.78480820E+01  8.23434091E+00 -1.56152895E+00  6.26107042E+00
  12   12   12     O    8   --   5.85177443E+01  8.26102047E+00 -1.63595934E+00  6.28535395E+00
  13   13   13     O    8   --   5.09447923E+01  8.31589060E+00 -2.27684636E+00  6.28984987E+00
  14   14   14     O    8   --   5.77330707E+01  8.30612880E+00 -1.86685642E+00  6.28429707E+00
  15   15   15     O    8   --   7.13635639E+01  8.24850953E+00 -1.57927261E+00  6.28943120E+00
  16   16   16     O    8   --   6.00751844E+01  8.25992328E+00 -1.72935081E+00  6.29516136E+00
  17   17   17     O    8   --   5.07849744E+01  8.31984730E+00 -2.23693661E+00  6.29096079E+00
  18   18   18     O    8   --   6.33981605E+01  8.24355108E+00 -1.66849986E+00  6.27376878E+00
  19   19   19     O    8   --   4.88237170E+01  8.27230095E+00 -2.45405840E+00  6.27572300E+00
  20   20   20     O    8   --   6.00396022E+01  8.27132035E+00 -1.78546383E+00  6.28834069E+00
  21   21   21     O    8   --   4.72590125E+01  8.27353248E+00 -2.39490890E+00  6.27896691E+00
  22   22   22     O    8   --   5.63150552E+01  8.23999573E+00 -1.72984818E+00  6.27408561E+00
  23   23   23     O    8   --   6.86694042E+01  8.22987978E+00 -1.55521600E+00  6.26524873E+00
  24   24   24     O    8   --   5.77888853E+01  8.34771695E+00 -1.63094119E+00  6.27988697E+00
  25   25   25     O    8   --   5.16380244E+01  8.33630780E+00 -2.28661190E+00  6.29392083E+00
  26   26   26     O    8   --   6.25494603E+01  8.25327848E+00 -1.86646602E+00  6.28827634E+00
  27   27   27     O    8   --   6.86218147E+01  8.29159331E+00 -1.61758387E+00  6.28630821E+00
  28   28   28     O    8   --   6.30677349E+01  8.27309136E+00 -1.73506746E+00  6.29213025E+00
  29   29   29     O    8   --   5.33593863E+01  8.30261074E+00 -2.23931033E+00  6.28862574E+00
  30   30   30     O    8   --   7.36188621E+01  8.24347689E+00 -1.55518340E+00  6.27647508E+00
  31   31   31     O    8   --   4.90235984E+01  8.23758699E+00 -2.41819767E+00  6.27769331E+00
  32   32   32     O    8   --   6.48757172E+01  8.25133760E+00 -1.77632451E+00  6.28282887E+00
  33   33   33     O    8   --   4.78268058E+01  8.28486502E+00 -2.44607033E+00  6.27381957E+00
  34   34   34     O    8   --   5.61583353E+01  8.25894591E+00 -1.75652222E+00  6.28215823E+00
  35   35   35     O    8   --   6.20467553E+01  8.29683922E+00 -1.64175057E+00  6.27691187E+00
  36   36   36     O    8   --   5.97574748E+01  8.32399409E+00 -1.63754540E+00  6.28213480E+00
  37   37   37     K    19  --   1.80099892E+02  2.06926302E+01  2.14736654E+00  8.72731750E+00
  38   38   38     K    19  --   1.63039219E+02  1.85613345E+01  2.19817582E+00  8.74557536E+00
  39   39   39     V    23  --   1.11140843E+02  2.44867385E+01  4.56005308E+00  1.24800778E+01
  40   40   40     V    23  --   1.14979890E+02  2.17416437E+01  4.68426148E+00  1.25012949E+01
  41   41   41     V    23  --   1.08704162E+02  2.30617332E+01  4.56484638E+00  1.24936991E+01
  42   42   42     V    23  --   1.18737100E+02  2.15907565E+01  4.69647698E+00  1.24939426E+01
  43   43   43     V    23  --   1.20725307E+02  2.17896803E+01  4.53697274E+00  1.24905721E+01
  44   44   44     V    23  --   1.21242833E+02  2.20564046E+01  4.73964130E+00  1.24815184E+01
  45   45   45     V    23  --   1.07249148E+02  2.30463873E+01  4.57971811E+00  1.24950314E+01
  46   46   46     V    23  --   1.19979094E+02  2.16840638E+01  4.68968172E+00  1.24944224E+01
  47   47   47     V    23  --   1.24474617E+02  2.34683658E+01  4.40123628E+00  1.24640946E+01
  48   48   48     V    23  --   1.24176152E+02  2.32114766E+01  4.61148152E+00  1.24830443E+01
  49   49   49     V    23  --   1.14700286E+02  2.20462156E+01  4.51474439E+00  1.24762880E+01
  50   50   50     V    23  --   1.14779919E+02  2.17552754E+01  4.61399070E+00  1.24933332E+01
  51   51   51     Ag   47  --   1.44601309E+02  4.59543155E+01  1.21536629E+00  1.86294006E+01
  52   52   52     Ag   47  --   1.34829507E+02  4.50846790E+01  7.96534286E-01  1.86426281E+01
  53   53   53     Ag   47  --   1.42371335E+02  4.48983096E+01  1.22713021E+00  1.86339751E+01
  54   54   54     Ag   47  --   1.39373480E+02  4.54049646E+01  1.21635956E+00  1.86303049E+01
  55   55   55     Au   79  --   1.41656219E+02  7.35153889E+01  4.48417508E-01  1.86173182E+01
  56   56   56     Au   79  --   1.65673814E+02  7.49806064E+01  4.00303069E-01  1.87177220E+01
  57   57   57     Au   79  --   1.65681331E+02  7.24512476E+01  4.14071765E-01  1.87207656E+01
  58   58   58     Au   79  --   1.63873989E+02  7.47420986E+01  3.74630778E-01  1.87143451E+01
  59   59   59     Tl   81  --   2.22800426E+02  8.40314087E+01  1.56936236E+00  1.45770005E+01
  60   60   60     Tl   81  --   2.09129816E+02  8.68201811E+01  1.65841584E+00  1.46294210E+01
------------------------------------------------------------------------------------------------
  Sum                            5.46053315E+03  1.25497414E+03  2.97309954E-10  5.72000004E+02
```

critic2 took 34.6 s, reading the grids included, with 16 threads (AMD EPYC).

| Element | Valence | Mean N | Hirshfeld charge (e) | Bader charge (e) |
| --- | --- | --- | --- | --- |
| K | 9 | 8.736 | +0.264 | +0.877 |
| Tl | 15 | 14.603 | +0.397 | +0.853 |
| V | 13 | 12.487 | +0.513 | +2.256 |
| Ag | 19 | 18.634 | +0.366 | +0.781 |
| Au | 19 | 18.693 | +0.307 | +0.511 |
| O | 6 | 6.282 | -0.282 | -0.992 |

The nominal charges are oxidation states that were assumed with the composition, and not calculated, so they need not be this structure's. Against them the mean Bader charges are K +0.88 for +1 (88%), Tl +0.85 for +1 (85%), V +2.26 for +5 (45%), Ag +0.78 for +1 (78%), Au +0.51 for +1 (51%) and O -0.99 for -2 (50%).

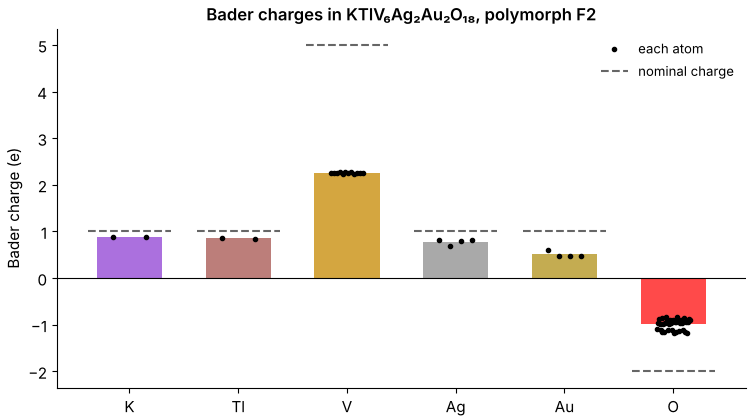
The Bader charge of each atom (dots) and each element's mean (bars), with the assumed nominal charges (dashed).

Neighbours are pairs with no third atom in the sphere that they span, and within 1.2 times either atom's nearest distance, with each distance scaled by the two covalent radii. A contact with under a fifth of the density of the densest one between the same elements is left out, as is one whose line dips twice. Along each pair's straight line the density of all electrons was interpolated, and its least value found. That lies close to the bond critical point of an unbent bond. It is low where closed shells touch, and higher where electrons are shared. Its place divides the distance into two radii.

| Pair | Distance (Å) | In the cell | Least density (e/Å³) | First radius (Å) | Second radius (Å) |
| --- | --- | --- | --- | --- | --- |
| V10–O30 | 1.615 | 1 | 1.793 | 0.84 | 0.78 |
| V2–O6 | 1.620 | 1 | 1.759 | 0.84 | 0.78 |
| V4–O11 | 1.620 | 1 | 1.761 | 0.84 | 0.78 |
| V8–O23 | 1.620 | 1 | 1.760 | 0.84 | 0.78 |
| V1–O3 | 1.629 | 1 | 1.716 | 0.85 | 0.78 |
| V12–O35 | 1.631 | 1 | 1.710 | 0.85 | 0.78 |
| V5–O15 | 1.638 | 1 | 1.675 | 0.85 | 0.79 |
| V9–O27 | 1.643 | 1 | 1.650 | 0.84 | 0.81 |
| V9–O32 | 1.644 | 1 | 1.649 | 0.84 | 0.81 |
| V7–O24 | 1.645 | 1 | 1.634 | 0.84 | 0.81 |
| V11–O36 | 1.645 | 1 | 1.631 | 0.84 | 0.81 |
| V3–O12 | 1.652 | 1 | 1.597 | 0.84 | 0.81 |
| V5–O20 | 1.661 | 1 | 1.565 | 0.85 | 0.81 |
| V11–O26 | 1.664 | 1 | 1.559 | 0.85 | 0.82 |
| V3–O2 | 1.669 | 1 | 1.544 | 0.85 | 0.82 |
| V6–O18 | 1.686 | 1 | 1.440 | 0.86 | 0.83 |
| V7–O14 | 1.688 | 1 | 1.466 | 0.86 | 0.83 |
| V12–O28 | 1.720 | 1 | 1.313 | 0.88 | 0.84 |
| V6–O22 | 1.728 | 1 | 1.277 | 0.88 | 0.85 |
| V8–O16 | 1.735 | 1 | 1.258 | 0.88 | 0.85 |
| V1–O8 | 1.748 | 1 | 1.240 | 0.89 | 0.86 |
| V2–O10 | 1.751 | 1 | 1.210 | 0.89 | 0.86 |
| V10–O34 | 1.751 | 1 | 1.210 | 0.89 | 0.86 |
| V4–O4 | 1.760 | 1 | 1.174 | 0.90 | 0.86 |
| V6–O29 | 1.840 | 1 | 0.936 | 0.92 | 0.92 |
| V4–O1 | 1.841 | 1 | 0.937 | 0.92 | 0.92 |
| V8–O1 | 1.842 | 1 | 0.933 | 0.92 | 0.92 |
| V10–O29 | 1.845 | 1 | 0.920 | 0.92 | 0.92 |
| V2–O17 | 1.850 | 1 | 0.915 | 0.93 | 0.93 |
| V12–O13 | 1.851 | 1 | 0.917 | 0.93 | 0.93 |
| V12–O25 | 1.858 | 1 | 0.898 | 0.93 | 0.93 |
| V2–O5 | 1.862 | 1 | 0.893 | 0.93 | 0.93 |
| V4–O25 | 1.863 | 1 | 0.889 | 0.93 | 0.93 |
| V3–O21 | 1.864 | 1 | 0.881 | 0.93 | 0.93 |
| V1–O31 | 1.865 | 1 | 0.889 | 0.93 | 0.93 |
| V7–O21 | 1.868 | 1 | 0.871 | 0.93 | 0.93 |
| V6–O17 | 1.870 | 1 | 0.873 | 0.94 | 0.94 |
| V10–O5 | 1.870 | 1 | 0.878 | 0.94 | 0.94 |
| V7–O33 | 1.871 | 1 | 0.868 | 0.94 | 0.94 |
| V8–O13 | 1.875 | 1 | 0.859 | 0.94 | 0.94 |
| V11–O33 | 1.875 | 1 | 0.857 | 0.94 | 0.94 |
| V11–O9 | 1.877 | 1 | 0.857 | 0.94 | 0.94 |
| V9–O31 | 1.878 | 1 | 0.851 | 0.94 | 0.94 |
| V1–O7 | 1.879 | 1 | 0.860 | 0.94 | 0.94 |
| V3–O9 | 1.881 | 1 | 0.847 | 0.94 | 0.94 |
| V5–O7 | 1.891 | 1 | 0.823 | 0.95 | 0.95 |
| V9–O19 | 1.892 | 1 | 0.831 | 0.95 | 0.95 |
| V5–O19 | 1.919 | 1 | 0.770 | 0.96 | 0.96 |
| V4–O9 | 2.080 | 1 | 0.514 | 1.02 | 1.06 |
| V6–O19 | 2.083 | 1 | 0.515 | 1.02 | 1.06 |
| V1–O5 | 2.084 | 1 | 0.507 | 1.02 | 1.06 |
| V7–O13 | 2.095 | 1 | 0.493 | 1.03 | 1.07 |
| V5–O17 | 2.103 | 1 | 0.479 | 1.03 | 1.07 |
| V8–O21 | 2.115 | 1 | 0.468 | 1.04 | 1.08 |
| V12–O33 | 2.137 | 1 | 0.443 | 1.05 | 1.09 |
| V3–O1 | 2.141 | 1 | 0.433 | 1.05 | 1.09 |
| V11–O25 | 2.194 | 1 | 0.381 | 1.08 | 1.12 |
| V2–O7 | 2.207 | 1 | 0.370 | 1.08 | 1.13 |
| Au4–O28 | 1.991 | 1 | 0.867 | 1.06 | 0.94 |
| Au3–O16 | 1.995 | 1 | 0.863 | 1.06 | 0.94 |
| Au2–O22 | 1.999 | 1 | 0.848 | 1.06 | 0.94 |
| Au2–O4 | 2.005 | 1 | 0.847 | 1.06 | 0.94 |
| Au3–O34 | 2.007 | 1 | 0.838 | 1.06 | 0.94 |
| Au4–O10 | 2.014 | 1 | 0.823 | 1.07 | 0.95 |
| Au1–O8 | 2.046 | 1 | 0.774 | 1.10 | 0.94 |
| Au1–O18 | 2.061 | 1 | 0.729 | 1.09 | 0.97 |
| Ag2–O14 | 2.270 | 1 | 0.395 | 1.18 | 1.09 |
| Ag1–O12 | 2.289 | 1 | 0.367 | 1.21 | 1.08 |
| Ag3–O27 | 2.296 | 1 | 0.361 | 1.22 | 1.08 |
| Ag1–O15 | 2.297 | 1 | 0.362 | 1.22 | 1.08 |
| Ag2–O4 | 2.300 | 1 | 0.368 | 1.20 | 1.10 |
| Ag4–O24 | 2.331 | 1 | 0.334 | 1.24 | 1.10 |
| Ag4–O3 | 2.331 | 1 | 0.333 | 1.24 | 1.10 |
| Ag4–O36 | 2.345 | 1 | 0.325 | 1.24 | 1.10 |
| Ag3–O24 | 2.364 | 1 | 0.311 | 1.25 | 1.11 |
| Ag3–O12 | 2.370 | 1 | 0.308 | 1.26 | 1.11 |
| Ag1–O36 | 2.421 | 1 | 0.274 | 1.28 | 1.14 |
| Ag4–O10 | 2.464 | 1 | 0.256 | 1.28 | 1.18 |
| Ag1–O10 | 2.489 | 1 | 0.242 | 1.29 | 1.19 |
| Ag1–O11 | 2.506 | 1 | 0.223 | 1.33 | 1.18 |
| Ag3–O23 | 2.536 | 1 | 0.209 | 1.34 | 1.19 |
| Ag3–O22 | 2.541 | 1 | 0.218 | 1.32 | 1.22 |
| Ag4–O34 | 2.542 | 1 | 0.218 | 1.32 | 1.22 |
| Ag4–O35 | 2.549 | 1 | 0.204 | 1.35 | 1.20 |
| Ag3–O34 | 2.552 | 1 | 0.210 | 1.33 | 1.22 |
| Ag1–O22 | 2.626 | 1 | 0.181 | 1.39 | 1.23 |
| Tl2–O11 | 2.557 | 1 | 0.244 | 1.38 | 1.18 |
| Tl1–O23 | 2.603 | 1 | 0.221 | 1.41 | 1.20 |
| Tl1–O27 | 2.696 | 1 | 0.183 | 1.46 | 1.24 |
| Tl1–O30 | 2.769 | 1 | 0.156 | 1.50 | 1.27 |
| Tl1–O6 | 2.868 | 1 | 0.132 | 1.55 | 1.32 |
| Ag2–Au1 | 2.809 | 1 | 0.266 | 1.35 | 1.46 |
| Ag2–Au3 | 3.043 | 1 | 0.161 | 1.46 | 1.58 |
| Ag2–Au2 | 3.045 | 1 | 0.162 | 1.46 | 1.58 |
| Ag4–Au3 | 3.047 | 1 | 0.156 | 1.46 | 1.58 |
| Ag3–Au2 | 3.057 | 1 | 0.153 | 1.47 | 1.59 |
| Ag1–Au4 | 3.095 | 1 | 0.142 | 1.49 | 1.61 |
| Ag4–Au4 | 3.179 | 1 | 0.124 | 1.53 | 1.65 |
| Ag1–Au2 | 3.254 | 1 | 0.106 | 1.56 | 1.69 |
| Tl2–Au1 | 2.949 | 1 | 0.236 | 1.45 | 1.50 |
| Tl2–Au2 | 3.120 | 1 | 0.178 | 1.53 | 1.59 |
| Tl1–Au3 | 3.272 | 1 | 0.132 | 1.60 | 1.67 |
| Tl1–Au4 | 3.472 | 1 | 0.094 | 1.70 | 1.77 |
| Tl2–Au4 | 3.478 | 1 | 0.093 | 1.70 | 1.77 |
| K1–O20 | 2.621 | 1 | 0.137 | 1.34 | 1.28 |
| K2–O2 | 2.624 | 1 | 0.136 | 1.34 | 1.29 |
| K1–O26 | 2.686 | 1 | 0.119 | 1.37 | 1.32 |
| K2–O32 | 2.693 | 1 | 0.116 | 1.37 | 1.32 |
| K2–O28 | 2.734 | 1 | 0.110 | 1.39 | 1.34 |
| K2–O6 | 2.741 | 1 | 0.105 | 1.40 | 1.34 |
| K1–O16 | 2.742 | 1 | 0.107 | 1.40 | 1.34 |
| K1–O32 | 2.790 | 1 | 0.092 | 1.42 | 1.37 |
| K1–O30 | 2.808 | 1 | 0.091 | 1.43 | 1.38 |
| K2–O8 | 2.809 | 1 | 0.089 | 1.43 | 1.38 |
| K2–O26 | 2.827 | 1 | 0.086 | 1.44 | 1.39 |
| K1–O14 | 2.832 | 1 | 0.084 | 1.44 | 1.39 |
| K2–O4 | 2.839 | 1 | 0.086 | 1.45 | 1.39 |
| Ag2–Ag3 | 3.585 | 1 | 0.057 | 1.79 | 1.79 |
| Tl1–Tl2 | 3.975 | 1 | 0.035 | 1.99 | 1.99 |
| K1–K2 | 3.619 | 1 | 0.020 | 1.81 | 1.81 |

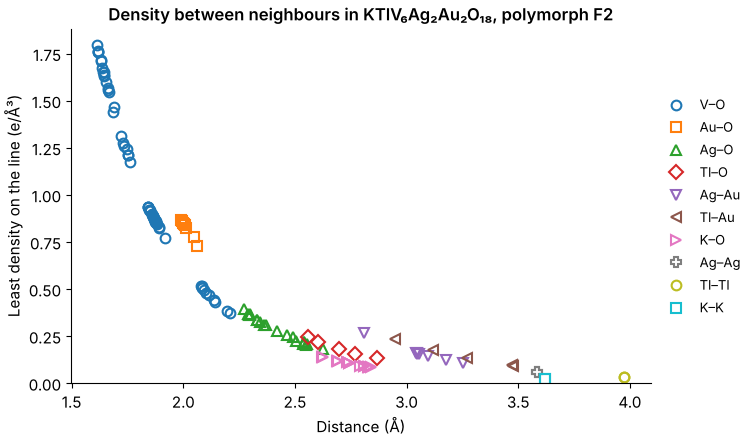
The least electron density on the straight line between each pair of neighbours, against their distance.

This is the density in e/Å³ along the densest contact of each pair of elements, against the share of the way from the first atom to the second.

| Share | V–O, 1.61 Å | Au–O, 1.99 Å | Ag–O, 2.27 Å | Tl–O, 2.56 Å | Ag–Au, 2.81 Å | Tl–Au, 2.95 Å | K–O, 2.62 Å | Ag–Ag, 3.59 Å | Tl–Tl, 3.98 Å | K–K, 3.62 Å |
| --- | --- | --- | --- | --- | --- | --- | --- | --- | --- | --- |
| 0.15 | 25.6 | 83.7 | 21.9 | 28.9 | 15.4 | 19.1 | 5.1 | 9.04 | 7.57 | 3.42 |
| 0.20 | 13.3 | 25.1 | 13.9 | 12.7 | 7.89 | 7.88 | 3.6 | 3.08 | 2.24 | 1.71 |
| 0.25 | 10.2 | 12.5 | 7.73 | 5.82 | 3.37 | 3.15 | 2.29 | 1.06 | 0.767 | 0.702 |
| 0.30 | 7.01 | 6.69 | 3.79 | 2.63 | 1.45 | 1.36 | 1.26 | 0.409 | 0.311 | 0.271 |
| 0.35 | 4.51 | 3.54 | 1.83 | 1.25 | 0.694 | 0.668 | 0.656 | 0.185 | 0.141 | 0.105 |
| 0.40 | 2.94 | 1.94 | 0.94 | 0.652 | 0.391 | 0.383 | 0.338 | 0.0991 | 0.0712 | 0.045 |
| 0.45 | 2.12 | 1.2 | 0.549 | 0.381 | 0.282 | 0.264 | 0.19 | 0.0653 | 0.0425 | 0.0247 |
| 0.50 | 1.81 | 0.912 | 0.408 | 0.266 | 0.271 | 0.236 | 0.139 | 0.0571 | 0.0347 | 0.0199 |
| 0.55 | 1.86 | 0.878 | 0.41 | 0.247 | 0.338 | 0.279 | 0.153 | 0.0664 | 0.0418 | 0.0246 |
| 0.60 | 2.18 | 1.04 | 0.526 | 0.31 | 0.517 | 0.413 | 0.23 | 0.101 | 0.0696 | 0.045 |
| 0.65 | 2.76 | 1.41 | 0.789 | 0.477 | 0.913 | 0.732 | 0.398 | 0.187 | 0.138 | 0.105 |
| 0.70 | 3.64 | 2.03 | 1.29 | 0.83 | 1.8 | 1.47 | 0.739 | 0.409 | 0.306 | 0.27 |
| 0.75 | 4.81 | 3.01 | 2.15 | 1.52 | 3.87 | 3.24 | 1.41 | 1.06 | 0.763 | 0.702 |
| 0.80 | 6.22 | 4.4 | 3.54 | 2.77 | 8.63 | 7.51 | 2.66 | 3.09 | 2.24 | 1.71 |
| 0.85 | 8.47 | 6.16 | 5.49 | 4.79 | 20.4 | 17.8 | 4.72 | 9.12 | 7.57 | 3.42 |

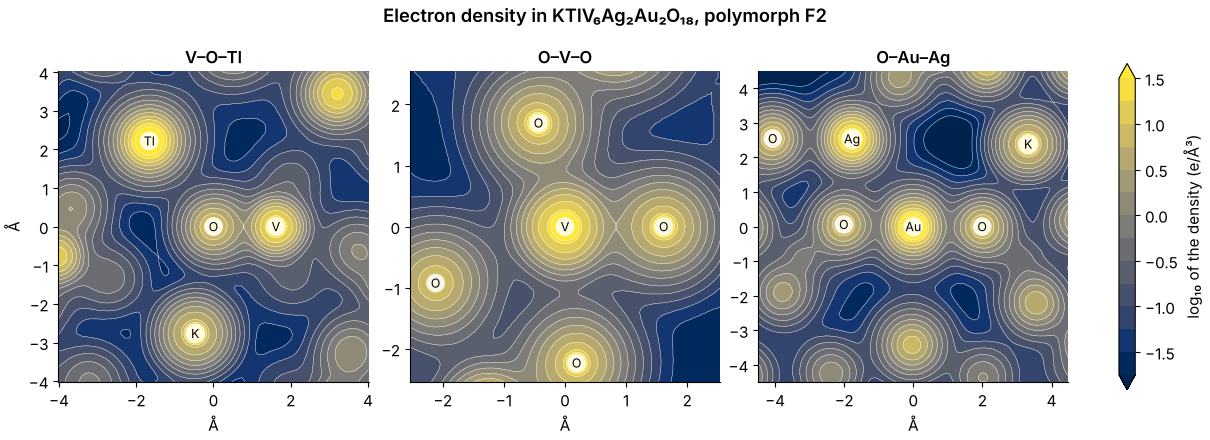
The density of all electrons in planes through V–O–Tl, O–V–O and O–Au–Ag, with contours a quarter of a decade apart. Atoms within 0.35 Å of a plane are labelled.

The electron localisation function, ELF, is near 1 where electrons pair, 0.5 in a uniform gas, and near 0 between closed shells. It was found from the smooth valence orbitals on a grid of 54×60×64 points, so it is only qualitative near a nucleus, and means nothing inside the cores. These are its values along the same lines.

| Share | V–O | Au–O | Ag–O | Tl–O | Ag–Au | Tl–Au | K–O | Ag–Ag | Tl–Tl | K–K |
| --- | --- | --- | --- | --- | --- | --- | --- | --- | --- | --- |
| 0.25 | 0.73 | 0.60 | 0.61 | 0.15 | 0.55 | 0.22 | 0.87 | 0.40 | 0.41 | 0.82 |
| 0.30 | 0.71 | 0.53 | 0.55 | 0.23 | 0.43 | 0.35 | 0.85 | 0.26 | 0.39 | 0.63 |
| 0.35 | 0.61 | 0.42 | 0.42 | 0.33 | 0.29 | 0.39 | 0.76 | 0.17 | 0.32 | 0.25 |
| 0.40 | 0.47 | 0.29 | 0.26 | 0.33 | 0.19 | 0.30 | 0.44 | 0.10 | 0.17 | 0.04 |
| 0.45 | 0.35 | 0.20 | 0.14 | 0.22 | 0.14 | 0.20 | 0.12 | 0.06 | 0.04 | 0.01 |
| 0.50 | 0.34 | 0.18 | 0.10 | 0.12 | 0.16 | 0.17 | 0.04 | 0.04 | 0.03 | 0.00 |
| 0.55 | 0.48 | 0.30 | 0.17 | 0.11 | 0.25 | 0.21 | 0.07 | 0.06 | 0.04 | 0.01 |
| 0.60 | 0.65 | 0.54 | 0.40 | 0.27 | 0.33 | 0.30 | 0.31 | 0.10 | 0.14 | 0.03 |
| 0.65 | 0.75 | 0.75 | 0.67 | 0.56 | 0.40 | 0.38 | 0.66 | 0.17 | 0.29 | 0.25 |
| 0.70 | 0.78 | 0.82 | 0.81 | 0.77 | 0.47 | 0.47 | 0.81 | 0.26 | 0.37 | 0.62 |
| 0.75 | 0.74 | 0.81 | 0.83 | 0.84 | 0.55 | 0.55 | 0.86 | 0.40 | 0.40 | 0.82 |

| Pair | Mean ELF where the density is least |
| --- | --- |
| V–O | 0.27 |
| Au–O | 0.23 |
| Ag–O | 0.09 |
| Tl–O | 0.09 |
| Ag–Au | 0.08 |
| Tl–Au | 0.12 |
| K–O | 0.03 |
| Ag–Ag | 0.04 |
| Tl–Tl | 0.03 |
| K–K | 0.00 |

Its maxima above 0.6 that lie over 0.45 Å from every nucleus mark bonding pairs, lone pairs, or the closed outer shell of an anion or a cation. One this close to a heavy atom can lie inside its core. In a void with almost no density the function is unreliable. Those over 0.5 Å beyond the nearest atom's covalent radius aren't listed. This is the highest beside each site.

| Nearest site | ELF | Fractional position | Distance (Å) | Next nearest | Its distance (Å) |
| --- | --- | --- | --- | --- | --- |
| O28 | 0.88 | 0.981 0.667 0.391 | 0.64 | V12 | 2.10 |
| O16 | 0.88 | 0.981 0.667 0.078 | 0.65 | V8 | 2.11 |
| K2 | 0.88 | 0.056 0.567 0.547 | 0.68 | O2 | 2.31 |
| K1 | 0.88 | 0.944 0.433 0.141 | 0.68 | O20 | 2.34 |
| O6 | 0.88 | 0.000 0.283 0.547 | 0.61 | V2 | 2.18 |
| O4 | 0.88 | 0.981 0.667 0.719 | 0.63 | V4 | 2.11 |
| O30 | 0.87 | 0.981 0.283 0.266 | 0.61 | V10 | 2.22 |
| O26 | 0.87 | 0.185 0.533 0.375 | 0.61 | V11 | 2.12 |
| O8 | 0.87 | 0.778 0.500 0.641 | 0.54 | V4 | 1.94 |
| O34 | 0.87 | 0.333 0.067 0.234 | 0.57 | V10 | 2.12 |
| O15 | 0.87 | 0.667 0.150 0.844 | 0.58 | V5 | 2.05 |
| O23 | 0.87 | 0.685 0.933 0.094 | 0.58 | V8 | 2.19 |
| O2 | 0.87 | 0.185 0.517 0.688 | 0.57 | K2 | 2.13 |
| O20 | 0.87 | 0.815 0.450 0.984 | 0.61 | K1 | 2.06 |
| O32 | 0.87 | 0.833 0.450 0.297 | 0.65 | K2 | 2.21 |
| O11 | 0.87 | 0.685 0.933 0.766 | 0.60 | V4 | 2.22 |
| O27 | 0.87 | 0.648 0.133 0.156 | 0.59 | V9 | 2.14 |
| O14 | 0.87 | 0.241 0.467 0.016 | 0.60 | V6 | 1.72 |
| O3 | 0.87 | 0.630 0.117 0.484 | 0.57 | Ag4 | 2.14 |
| O35 | 0.87 | 0.685 0.933 0.422 | 0.57 | V12 | 2.19 |
| O10 | 0.87 | 0.352 0.067 0.578 | 0.63 | V2 | 2.11 |
| O22 | 0.86 | 0.333 0.083 0.922 | 0.63 | V6 | 2.04 |
| O19 | 0.86 | 0.481 0.433 0.062 | 0.61 | V7 | 1.84 |
| O31 | 0.86 | 0.481 0.433 0.391 | 0.61 | V11 | 1.75 |
| O13 | 0.86 | 0.722 0.600 0.156 | 0.62 | V8 | 1.99 |
| O1 | 0.86 | 0.722 0.600 0.828 | 0.58 | V8 | 2.00 |
| O33 | 0.86 | 0.519 0.533 0.266 | 0.59 | V9 | 1.83 |
| O18 | 0.86 | 0.019 0.233 0.891 | 0.62 | V6 | 1.92 |
| O25 | 0.86 | 0.704 0.583 0.484 | 0.65 | V4 | 2.10 |
| O5 | 0.86 | 0.389 0.317 0.500 | 0.59 | V1 | 1.50 |
| O9 | 0.86 | 0.519 0.533 0.594 | 0.56 | V1 | 1.87 |
| O7 | 0.86 | 0.481 0.433 0.719 | 0.63 | V3 | 1.77 |
| O21 | 0.86 | 0.500 0.533 0.922 | 0.61 | V5 | 1.92 |
| O36 | 0.86 | 0.370 0.833 0.516 | 0.57 | Ag1 | 2.07 |
| O17 | 0.86 | 0.370 0.350 0.844 | 0.59 | V5 | 1.64 |
| O24 | 0.86 | 0.389 0.850 0.172 | 0.54 | Ag3 | 2.03 |
| O29 | 0.86 | 0.352 0.350 0.172 | 0.59 | V9 | 1.84 |
| O12 | 0.85 | 0.333 0.800 0.812 | 0.60 | V3 | 2.00 |
| V2 | 0.83 | 0.315 0.267 0.641 | 0.50 | O10 | 1.69 |
| V12 | 0.82 | 0.741 0.650 0.344 | 0.52 | O28 | 1.77 |
| V4 | 0.82 | 0.759 0.650 0.688 | 0.54 | O4 | 1.66 |
| V9 | 0.82 | 0.519 0.317 0.188 | 0.50 | O27 | 1.56 |
| V8 | 0.82 | 0.741 0.650 0.016 | 0.52 | O16 | 1.77 |
| V3 | 0.82 | 0.444 0.567 0.766 | 0.47 | O2 | 1.60 |
| V7 | 0.82 | 0.444 0.567 0.094 | 0.54 | O14 | 1.60 |
| V5 | 0.82 | 0.537 0.383 0.891 | 0.49 | O20 | 1.74 |
| V1 | 0.82 | 0.556 0.400 0.562 | 0.56 | O8 | 1.73 |
| V6 | 0.82 | 0.259 0.333 0.984 | 0.48 | O18 | 1.74 |
| V11 | 0.82 | 0.463 0.567 0.438 | 0.51 | O26 | 1.75 |
| V10 | 0.80 | 0.241 0.250 0.328 | 0.50 | O5 | 1.50 |
| Au3 | 0.65 | 0.167 0.917 0.172 | 0.50 | O34 | 1.69 |
| Au4 | 0.65 | 0.167 0.917 0.516 | 0.50 | O10 | 1.69 |
| Au2 | 0.65 | 0.093 0.967 0.828 | 0.52 | O22 | 1.71 |
| Au1 | 0.65 | 0.963 0.400 0.812 | 0.53 | O18 | 1.74 |
| Ag3 | 0.63 | 0.444 0.017 0.078 | 0.52 | O27 | 1.80 |
| Ag1 | 0.62 | 0.444 0.017 0.750 | 0.52 | O15 | 1.82 |
| Ag2 | 0.62 | 0.056 0.633 0.875 | 0.53 | O4 | 1.95 |
| Ag4 | 0.62 | 0.463 0.000 0.406 | 0.51 | O3 | 1.83 |

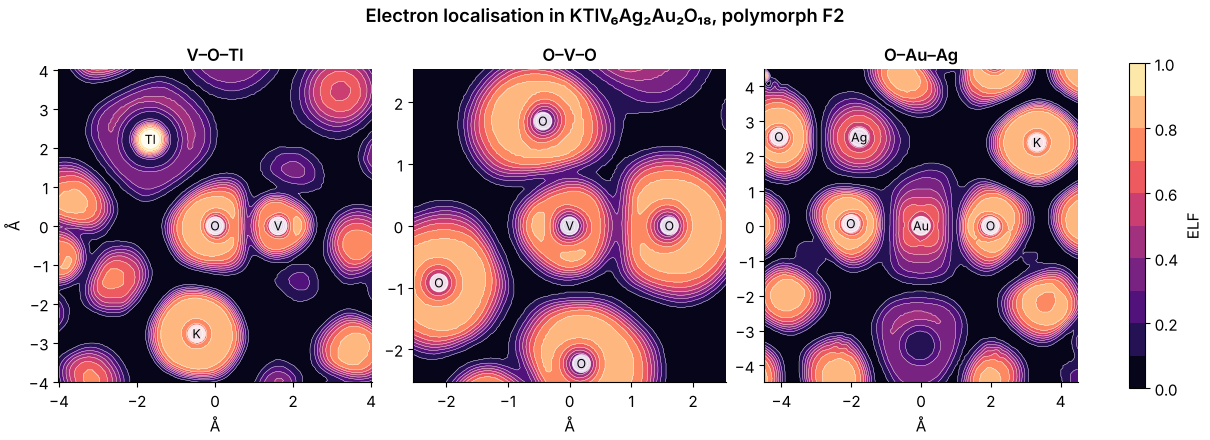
The electron localisation function of the valence electrons in planes through V–O–Tl, O–V–O and O–Au–Ag. Atoms within 0.35 Å of a plane are labelled, and values inside their cores mean nothing. Any specks or ragged edges where the density is low are numerical noise.

VASP averages an electron's electrostatic energy in the smooth density over a small sphere round each nucleus. Between atoms of one element, a lower energy tends to bind the core electrons more tightly. It isn't a core level, which also feels exchange and correlation, and the true shape of the atom's own shells inside its sphere. So calculated core levels can split by more or less. These are VASP's values in eV, with the atoms in order of atomic number.

```
 average (electrostatic) potential at core
       1-120.1111       2-120.0746       3-120.5725       4-120.7537       5-120.1666
       6-120.3639       7-120.1120       8-120.3737       9-120.3723      10-120.6432
      11-120.5518      12-120.4304      13-120.0433      14-120.1564      15-120.1319
      16-120.5961      17-120.1032      18-120.7367      19-120.2273      20-119.8252
      21-120.3127      22-120.8527      23-120.3938      24-120.5064      25-120.0227
      26-119.9621      27-120.1505      28-120.5602      29-120.1228      30-120.4070
      31-120.1761      32-119.9135      33-120.3370      34-120.5943      35-120.4641
      36-120.3204      37 -80.6863      38 -80.7208      39-104.2683      40-104.1061
      41-104.0378      42-104.2839      43-103.7718      44-104.4689      45-104.0822
      46-104.1647      47-103.8774      48-104.2149      49-103.9717      50-104.2114
      51 -93.7147      52 -94.2679      53 -93.7662      54 -93.7732      55 -94.8193
      56 -95.2579      57 -95.1296      58 -95.0004      59 -54.0098      60 -54.1819
```

| Site | Energy at the core (eV) | Below the element's mean (eV) | Madelung potential of the Bader charges (V) | Of the nominal charges (V) |
| --- | --- | --- | --- | --- |
| K1 | -80.686 | -0.02 | -9.42 | -14.50 |
| K2 | -80.721 | +0.02 | -9.15 | -14.44 |
| Tl1 | -54.010 | -0.09 | -7.68 | -15.71 |
| Tl2 | -54.182 | +0.09 | -6.99 | -14.29 |
| V1 | -104.268 | +0.15 | -25.28 | -48.05 |
| V2 | -104.106 | -0.02 | -24.83 | -50.76 |
| V3 | -104.038 | -0.08 | -24.92 | -47.06 |
| V4 | -104.284 | +0.16 | -25.24 | -50.91 |
| V5 | -103.772 | -0.35 | -25.18 | -48.12 |
| V6 | -104.469 | +0.35 | -25.49 | -50.84 |
| V7 | -104.082 | -0.04 | -24.90 | -47.06 |
| V8 | -104.165 | +0.04 | -25.26 | -51.30 |
| V9 | -103.877 | -0.24 | -25.30 | -48.49 |
| V10 | -104.215 | +0.09 | -25.12 | -51.59 |
| V11 | -103.972 | -0.15 | -25.15 | -47.39 |
| V12 | -104.211 | +0.09 | -24.98 | -50.98 |
| Ag1 | -93.715 | -0.17 | -9.64 | -18.60 |
| Ag2 | -94.268 | +0.39 | -7.27 | -12.52 |
| Ag3 | -93.766 | -0.11 | -9.49 | -18.41 |
| Ag4 | -93.773 | -0.11 | -9.55 | -18.62 |
| Au1 | -94.819 | -0.23 | -7.42 | -14.97 |
| Au2 | -95.258 | +0.21 | -5.53 | -15.24 |
| Au3 | -95.130 | +0.08 | -5.75 | -15.72 |
| Au4 | -95.000 | -0.05 | -5.68 | -15.85 |
| O1 | -120.111 | -0.21 | +15.40 | +36.03 |
| O2 | -120.075 | -0.24 | +12.56 | +30.18 |
| O3 | -120.573 | +0.25 | +11.27 | +23.61 |
| O4 | -120.754 | +0.44 | +11.88 | +23.66 |
| O5 | -120.167 | -0.15 | +15.74 | +36.01 |
| O6 | -120.364 | +0.05 | +11.65 | +24.03 |
| O7 | -120.112 | -0.21 | +16.30 | +39.54 |
| O8 | -120.374 | +0.06 | +11.73 | +27.48 |
| O9 | -120.372 | +0.05 | +16.66 | +40.49 |
| O10 | -120.643 | +0.33 | +11.98 | +23.13 |
| O11 | -120.552 | +0.23 | +10.84 | +23.23 |
| O12 | -120.430 | +0.11 | +11.88 | +25.09 |
| O13 | -120.043 | -0.27 | +15.65 | +35.68 |
| O14 | -120.156 | -0.16 | +12.51 | +29.79 |
| O15 | -120.132 | -0.19 | +10.76 | +23.17 |
| O16 | -120.596 | +0.28 | +11.61 | +23.41 |
| O17 | -120.103 | -0.21 | +15.62 | +36.32 |
| O18 | -120.737 | +0.42 | +11.22 | +23.36 |
| O19 | -120.227 | -0.09 | +16.22 | +39.56 |
| O20 | -119.825 | -0.49 | +11.44 | +28.75 |
| O21 | -120.313 | -0.01 | +16.69 | +40.29 |
| O22 | -120.853 | +0.53 | +11.71 | +23.74 |
| O23 | -120.394 | +0.08 | +10.71 | +22.85 |
| O24 | -120.506 | +0.19 | +11.82 | +24.95 |
| O25 | -120.023 | -0.30 | +15.55 | +35.35 |
| O26 | -119.962 | -0.36 | +12.48 | +29.85 |
| O27 | -120.150 | -0.17 | +10.66 | +22.63 |
| O28 | -120.560 | +0.24 | +11.63 | +23.20 |
| O29 | -120.123 | -0.20 | +15.18 | +34.82 |
| O30 | -120.407 | +0.09 | +10.98 | +22.81 |
| O31 | -120.176 | -0.14 | +16.13 | +39.14 |
| O32 | -119.913 | -0.40 | +11.42 | +27.69 |
| O33 | -120.337 | +0.02 | +16.70 | +40.46 |
| O34 | -120.594 | +0.28 | +11.54 | +22.65 |
| O35 | -120.464 | +0.15 | +11.61 | +23.37 |
| O36 | -120.320 | 0.00 | +11.49 | +24.63 |

The Madelung potentials are Ewald sums over point charges at the other nuclei. A higher one binds electrons more tightly, but it leaves out the atom's own charge and the shapes of its neighbours, so it need not follow small shifts. Their energy, E = ½ Σ qV, is -10.20 eV per atom with the Bader charges and -43.78 with the nominal ones.

## Thermal expansion and heat capacity of polymorph F2

The phonons here are calculated in the learned interatomic potential that was used for the structure search.

A harmonic crystal doesn't expand. A real one does because its frequencies change with strain, so that straining it can lower the phonons' free energy at the cost of some elastic energy. Two routes are taken. The first expands to first order about the static structure, which gives every direction. The second finds the least of the free energy over several volumes, which also gives the bulk modulus against temperature, but it keeps the static shape of the cell at each volume. Neither includes the change of frequency that the phonons' own amplitudes bring.

Polymorph F2 is an ensemble of orderings. The values are for ordering F2-1 (P1, 60 atoms) and ordering F2-2 (P1, 60 atoms), which stand for 94% and 6% of its weight at 300 K, each for itself and for any uncalculated orderings that are assigned to it. Its values are their averages with those weights, scaled to add up to one, at every temperature, and a spread is their weighted standard deviation. Each is a periodic ordering, so disorder within a crystal isn't included.

### Ordering F2-1

The ordering (P1, 60 atoms) was taken from DFT and relaxed again in the learned potential, since phonons need a structure at rest in the forces that are used. Its volume went from 13.486 to 13.610 Å³ per atom, a change of 0.9%, and the furthest that an atom moved within the cell was 0.080 Å. The conventional cell is then a = 8.599, b = 9.868 and c = 10.737 Å, with α = 110.7°, β = 104.6° and γ = 92.2°.

The force constants come from moving each of the 60 atoms of the primitive cell by ±0.02 Å along three axes, in a supercell of 3180 atoms whose shortest repeat is 37.7 Å. On a mesh of 8×6×6 wave vectors, which avoids Γ, the frequencies reach 28.94 THz and average 10.60 THz. The lowest is 0.16 THz, so none on this mesh is imaginary.

The softest interpolated modes were calculated again in supercells that hold their wave vectors, which are given in the conventional cell's reciprocal axes.

| q | Atoms in the supercell | Lowest mode as interpolated (THz) | Calculated directly (THz) |
| --- | --- | --- | --- |
| (0, 1/8, 0) | 480 | 0.05i | 0.19 |

The mesh's modes are spread as follows, per atom of the crystal. Each mode is divided among the elements by their shares of its kinetic energy.

| Frequency (THz) | All | O | K | V | Ag | Au | Tl |
| --- | --- | --- | --- | --- | --- | --- | --- |
| 0.00 to 0.96 | 0.0503 | 0.0038 | 0.0004 | 0.0032 | 0.0052 | 0.0063 | 0.0315 |
| 0.96 to 1.93 | 0.2465 | 0.0201 | 0.0023 | 0.0136 | 0.0720 | 0.0841 | 0.0543 |
| 1.93 to 2.89 | 0.2263 | 0.0336 | 0.0105 | 0.0224 | 0.0832 | 0.0654 | 0.0112 |
| 2.89 to 3.86 | 0.1939 | 0.0629 | 0.0452 | 0.0392 | 0.0223 | 0.0225 | 0.0017 |
| 3.86 to 4.82 | 0.1485 | 0.0735 | 0.0155 | 0.0470 | 0.0076 | 0.0045 | 0.0005 |
| 4.82 to 5.79 | 0.1741 | 0.0969 | 0.0170 | 0.0529 | 0.0037 | 0.0032 | 0.0003 |
| 5.79 to 6.75 | 0.1743 | 0.1185 | 0.0039 | 0.0474 | 0.0023 | 0.0019 | 0.0002 |
| 6.75 to 7.72 | 0.1723 | 0.1318 | 0.0022 | 0.0354 | 0.0014 | 0.0014 | 0.0001 |
| 7.72 to 8.68 | 0.1204 | 0.0914 | 0.0023 | 0.0248 | 0.0011 | 0.0008 | 0.0000 |
| 8.68 to 9.65 | 0.1021 | 0.0758 | 0.0002 | 0.0246 | 0.0005 | 0.0009 | 0.0000 |
| 9.65 to 10.61 | 0.1204 | 0.0887 | 0.0001 | 0.0302 | 0.0002 | 0.0011 | 0.0000 |
| 10.61 to 11.58 | 0.1362 | 0.1074 | 0.0000 | 0.0280 | 0.0001 | 0.0006 | 0.0000 |
| 11.58 to 12.54 | 0.1506 | 0.1152 | 0.0000 | 0.0345 | 0.0001 | 0.0008 | 0.0000 |
| 12.54 to 13.51 | 0.1471 | 0.1089 | 0.0001 | 0.0366 | 0.0001 | 0.0015 | 0.0000 |
| 13.51 to 14.47 | 0.1274 | 0.0907 | 0.0000 | 0.0338 | 0.0000 | 0.0028 | 0.0000 |
| 14.47 to 15.44 | 0.0882 | 0.0676 | 0.0000 | 0.0194 | 0.0000 | 0.0012 | 0.0000 |
| 15.44 to 16.40 | 0.0352 | 0.0302 | 0.0000 | 0.0048 | 0.0000 | 0.0001 | 0.0000 |
| 16.40 to 17.37 | 0.0081 | 0.0069 | 0.0000 | 0.0011 | 0.0000 | 0.0000 | 0.0000 |
| 17.37 to 18.33 | 0.0075 | 0.0064 | 0.0000 | 0.0011 | 0.0000 | 0.0000 | 0.0000 |
| 18.33 to 19.30 | 0.0146 | 0.0123 | 0.0000 | 0.0022 | 0.0000 | 0.0001 | 0.0000 |
| 19.30 to 20.26 | 0.0358 | 0.0306 | 0.0000 | 0.0049 | 0.0000 | 0.0002 | 0.0000 |
| 20.26 to 21.23 | 0.0400 | 0.0348 | 0.0000 | 0.0052 | 0.0000 | 0.0001 | 0.0000 |
| 21.23 to 22.19 | 0.0567 | 0.0503 | 0.0000 | 0.0063 | 0.0000 | 0.0001 | 0.0000 |
| 22.19 to 23.16 | 0.0564 | 0.0497 | 0.0000 | 0.0065 | 0.0000 | 0.0001 | 0.0000 |
| 23.16 to 24.12 | 0.0535 | 0.0462 | 0.0000 | 0.0072 | 0.0000 | 0.0001 | 0.0000 |
| 24.12 to 25.09 | 0.0470 | 0.0383 | 0.0000 | 0.0086 | 0.0000 | 0.0001 | 0.0000 |
| 25.09 to 26.05 | 0.0479 | 0.0371 | 0.0000 | 0.0108 | 0.0000 | 0.0000 | 0.0000 |
| 26.05 to 27.02 | 0.0758 | 0.0596 | 0.0000 | 0.0162 | 0.0000 | 0.0000 | 0.0000 |
| 27.02 to 27.98 | 0.0749 | 0.0588 | 0.0000 | 0.0160 | 0.0000 | 0.0000 | 0.0000 |
| 27.98 to 28.95 | 0.0681 | 0.0520 | 0.0000 | 0.0160 | 0.0000 | 0.0000 | 0.0000 |

#### Heat capacity and entropy

With x = hν/kT, a mode adds k·x²eˣ/(eˣ − 1)² to the heat capacity, k[x/(eˣ − 1) − ln(1 − e⁻ˣ)] to the entropy, and hν/2 + kT ln(1 − e⁻ˣ) to the free energy. These are averaged over the mesh, and given per atom. The mean square frequency is 175.31 THz², which corresponds to a Debye temperature of (h/k)·√(5⟨ν²⟩/3) = 820 K.

| T (K) | Free energy (meV) | Energy (meV) | Entropy (k) | Cv (k) | Cv (J/(g K)) |
| --- | --- | --- | --- | --- | --- |
| 0 | 65.74 | 65.74 | 0.0000 | 0.0000 | 0.0000 |
| 30 | 65.60 | 66.04 | 0.1683 | 0.3187 | 0.0549 |
| 40 | 65.41 | 66.37 | 0.2796 | 0.4602 | 0.0793 |
| 50 | 65.12 | 66.83 | 0.3966 | 0.5924 | 0.1021 |
| 75 | 63.94 | 68.43 | 0.6948 | 0.8918 | 0.1538 |
| 100 | 62.13 | 70.64 | 0.9881 | 1.1540 | 0.1990 |
| 125 | 59.69 | 73.38 | 1.2707 | 1.3815 | 0.2382 |
| 150 | 56.66 | 76.57 | 1.5403 | 1.5768 | 0.2718 |
| 200 | 48.93 | 84.07 | 2.0387 | 1.8876 | 0.3254 |
| 250 | 39.17 | 92.73 | 2.4860 | 2.1190 | 0.3653 |
| 300 | 27.58 | 102.25 | 2.8885 | 2.2933 | 0.3954 |
| 350 | 14.33 | 112.43 | 3.2524 | 2.4258 | 0.4182 |
| 400 | −0.40 | 123.11 | 3.5833 | 2.5274 | 0.4357 |
| 450 | −16.50 | 134.18 | 3.8857 | 2.6061 | 0.4493 |
| 500 | −33.85 | 145.54 | 4.1636 | 2.6679 | 0.4600 |
| 600 | −71.92 | 168.94 | 4.6584 | 2.7562 | 0.4752 |
| 700 | −113.95 | 192.96 | 5.0879 | 2.8145 | 0.4852 |
| 800 | −159.46 | 217.40 | 5.4665 | 2.8546 | 0.4922 |
| 900 | −208.05 | 242.13 | 5.8045 | 2.8832 | 0.4971 |
| 1000 | −259.40 | 267.07 | 6.1094 | 2.9043 | 0.5007 |

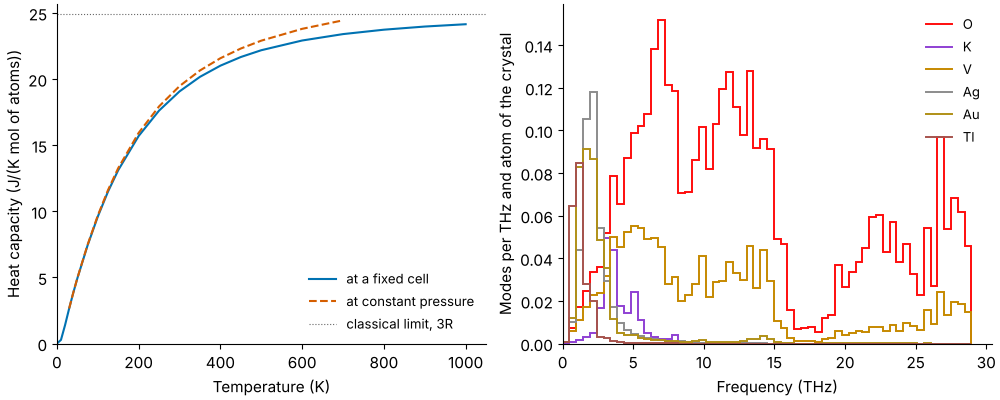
The lattice's heat capacity in ordering F2-1 (left), and the density of the phonons from which it comes, divided among the elements by their shares of each mode's kinetic energy (right). The curve at constant pressure ends before the strain from warming passes 1.7% in the mean or 3% in one direction.

#### Stiffness

The cell was strained by ±0.6% in each of the six Voigt directions, with shears as engineering strains, and its atoms were relaxed each time. x, y and z are the Cartesian axes in which the conventional cell's unit vectors are a = (1.000, 0.000, 0.000), b = (−0.039, 0.999, 0.000), c = (−0.251, −0.364, 0.897). Stresses are in GPa, and positive in tension.

| Strain | xx | yy | zz | yz | xz | xy | Energy (meV/atom) | Largest shift (Å) |
| --- | --- | --- | --- | --- | --- | --- | --- | --- |
| +xx | 0.453 | 0.308 | 0.389 | −0.022 | 0.021 | 0.039 | 0.116 | 0.022 |
| −xx | −0.476 | −0.320 | −0.401 | 0.024 | −0.017 | −0.037 | 0.121 | 0.021 |
| +yy | 0.305 | 0.597 | 0.481 | −0.006 | 0.037 | 0.067 | 0.155 | 0.029 |
| −yy | −0.322 | −0.636 | −0.501 | 0.003 | −0.041 | −0.067 | 0.161 | 0.031 |
| +zz | 0.385 | 0.481 | 0.987 | −0.161 | −0.003 | 0.103 | 0.253 | 0.021 |
| −zz | −0.404 | −0.502 | −1.016 | 0.164 | 0.003 | −0.106 | 0.259 | 0.022 |
| +yz | −0.025 | −0.007 | −0.163 | 0.153 | 0.027 | 0.016 | 0.040 | 0.018 |
| −yz | 0.020 | 0.002 | 0.162 | −0.154 | −0.027 | −0.016 | 0.040 | 0.018 |
| +xz | 0.016 | 0.036 | −0.005 | 0.027 | 0.178 | −0.020 | 0.047 | 0.017 |
| −xz | −0.022 | −0.041 | 0.002 | −0.027 | −0.180 | 0.020 | 0.047 | 0.016 |
| +xy | 0.036 | 0.066 | 0.103 | 0.017 | −0.020 | 0.181 | 0.046 | 0.017 |
| −xy | −0.040 | −0.069 | −0.106 | −0.015 | 0.020 | −0.176 | 0.046 | 0.018 |

Each column of the stiffness is the difference between two such stresses over 0.012. So C₁₁ = (0.453 − (−0.476))/0.012 = 77.4 GPa. Making the matrix symmetric and giving it the relaxed structure's symmetry changes no entry by more than 0.1 GPa.

| C (GPa) | xx | yy | zz | yz | xz | xy |
| --- | --- | --- | --- | --- | --- | --- |
| xx | 77.4 | 52.3 | 65.8 | −3.8 | 3.2 | 6.3 |
| yy | 52.3 | 102.7 | 81.9 | −0.7 | 6.5 | 11.2 |
| zz | 65.8 | 81.9 | 166.9 | −27.1 | −0.5 | 17.4 |
| yz | −3.8 | −0.7 | −27.1 | 25.6 | 4.5 | 2.7 |
| xz | 3.2 | 6.5 | −0.5 | 4.5 | 29.9 | −3.3 |
| xy | 6.3 | 11.2 | 17.4 | 2.7 | −3.3 | 29.7 |

Its least eigenvalue is 13.5 GPa, so it resists every strain. Its inverse is the compliance S, and one over the sum of S's upper left nine entries is the static bulk modulus under even pressure, 65.0 GPa.

#### Grüneisen parameters

The force constants were calculated again in each of the twelve strained cells. A mode with eigenvector e and angular frequency ω then has γᵢ = −⟨e|∂D/∂εᵢ|e⟩/(2ω²) = −∂ln ω/∂εᵢ, where D is the dynamical matrix, and its volume parameter is the mean of γ along x, y and z. The optical modes at Γ are these. Modes within 0.005 THz share their mean. No separate long-range electric term is added to the phonons, so the splitting of longitudinal from transverse optical modes is missing at Γ and rough near it.

| Mode | THz | Mostly | γ xx | γ yy | γ zz | γ volume |
| --- | --- | --- | --- | --- | --- | --- |
| 4 | 0.79 | Tl 80% | 3.81 | −0.84 | 5.76 | 2.91 |
| 5 | 0.95 | Tl 81% | 9.44 | −1.81 | 14.59 | 7.41 |
| 6 | 1.02 | Tl 74% | 3.91 | 4.40 | 2.26 | 3.53 |
| 7 | 1.13 | Au 44% | 0.68 | 1.12 | 1.05 | 0.95 |
| 8 | 1.16 | Au 59% | 0.84 | −0.45 | 1.13 | 0.51 |
| 9 | 1.29 | Tl 77% | 4.46 | 2.49 | 4.48 | 3.81 |
| 10 | 1.35 | Au 47% | 0.84 | 1.00 | 1.12 | 0.99 |
| 11 | 1.47 | Au 36% | 2.80 | 1.03 | 1.22 | 1.68 |
| 12 | 1.60 | Tl 41% | 1.31 | 1.84 | 2.73 | 1.96 |
| 13 | 1.64 | Ag 51% | 2.28 | 0.77 | 1.80 | 1.62 |
| 14 | 1.70 | Ag 48% | 2.57 | 0.88 | 1.78 | 1.74 |
| 15 | 1.71 | Au 57% | 1.51 | 1.04 | 0.29 | 0.95 |
| 16 | 1.79 | Ag 60% | 3.67 | 0.57 | 2.34 | 2.19 |
| 17 | 1.87 | Ag 60% | 2.32 | 1.85 | 1.04 | 1.74 |
| 18 | 1.90 | Ag 44% | 1.71 | 1.78 | 1.36 | 1.62 |
| 19 | 1.94 | Ag 48% | 2.54 | 1.97 | 0.70 | 1.74 |
| 20 | 2.10 | Ag 39% | 1.82 | 3.05 | 0.45 | 1.77 |
| 21 | 2.12 | Au 37% | 1.84 | 2.43 | 1.12 | 1.80 |
| 22 | 2.17 | Ag 40% | 1.63 | 2.07 | 1.24 | 1.65 |
| 23 | 2.17 | Ag 45% | 1.23 | 2.41 | 2.01 | 1.88 |
| 24 | 2.25 | Au 43% | 0.77 | 2.20 | 0.64 | 1.20 |
| 25 | 2.32 | Ag 42% | 0.94 | 2.60 | 1.33 | 1.62 |
| 26 | 2.36 | Ag 39% | 1.87 | 1.56 | 0.92 | 1.45 |
| 27 | 2.42 | Ag 46% | 1.61 | 2.45 | 1.22 | 1.76 |
| 28 | 2.52 | Ag 53% | 1.32 | 3.04 | 0.12 | 1.49 |
| 29 | 2.58 | Au 50% | 1.40 | 2.33 | 0.63 | 1.45 |
| 30 | 2.73 | Au 31% | 1.05 | 2.95 | 1.65 | 1.89 |
| 31 | 2.80 | O 35% | 1.92 | 1.51 | 0.31 | 1.25 |
| 32 | 2.88 | Au 34% | 1.17 | 3.06 | 0.90 | 1.71 |
| 33 | 2.98 | K 70% | 1.46 | 2.54 | 2.08 | 2.03 |
| 34 | 3.13 | Au 41% | 1.21 | 1.84 | 0.99 | 1.35 |
| 35 | 3.17 | O 44% | 1.78 | 1.96 | 1.75 | 1.83 |
| 36 | 3.24 | O 32% | 2.19 | 1.74 | 1.15 | 1.69 |
| 37 | 3.28 | O 42% | 1.99 | 2.05 | 1.22 | 1.76 |
| 38 | 3.34 | K 53% | 2.25 | 2.11 | 2.25 | 2.20 |
| 39 | 3.47 | K 34% | 3.51 | 2.76 | 1.74 | 2.67 |
| 40 | 3.49 | K 45% | 3.76 | 1.68 | 1.25 | 2.23 |
| 41 | 3.58 | O 37% | 2.05 | 3.02 | 1.24 | 2.10 |
| 42 | 3.61 | O 36% | 2.12 | 2.88 | 0.76 | 1.92 |
| 43 | 3.79 | O 34% | 0.95 | 2.93 | 1.71 | 1.86 |
| 44 | 3.81 | O 53% | 1.51 | 3.17 | 1.72 | 2.14 |
| 45 | 3.95 | O 44% | 2.08 | 3.36 | 0.82 | 2.09 |
| 46 | 4.08 | O 45% | 2.08 | 1.80 | 0.56 | 1.48 |
| 47 | 4.23 | O 43% | 1.83 | 3.21 | 1.08 | 2.04 |
| 48 | 4.42 | O 63% | 1.38 | 2.10 | 0.48 | 1.32 |
| 49 | 4.48 | O 51% | 1.37 | 1.39 | 1.88 | 1.55 |
| 50 | 4.63 | O 68% | 0.76 | 1.53 | 0.15 | 0.81 |
| 51 | 4.69 | O 55% | 1.35 | 1.73 | 1.51 | 1.53 |
| 52 | 4.77 | O 46% | 1.39 | 2.17 | 0.71 | 1.42 |
| 53 | 4.87 | O 60% | 0.83 | 1.32 | 0.42 | 0.86 |
| 54 | 4.96 | O 51% | 1.27 | 2.85 | 0.68 | 1.60 |
| 55 | 5.04 | O 50% | 1.32 | 2.53 | 0.81 | 1.55 |
| 56 | 5.12 | O 42% | 1.52 | 1.58 | 1.97 | 1.69 |
| 57 | 5.18 | O 49% | 1.12 | 1.26 | 1.38 | 1.25 |
| 58 | 5.20 | O 55% | 1.24 | 1.99 | 0.60 | 1.28 |
| 59 | 5.36 | O 61% | 1.45 | 1.18 | 1.14 | 1.26 |
| 60 | 5.47 | O 45% | 1.21 | 2.46 | 1.61 | 1.76 |
| 61 | 5.56 | V 51% | 1.14 | 1.63 | 1.10 | 1.29 |
| 62 | 5.66 | O 58% | 1.25 | 1.69 | 0.67 | 1.20 |
| 63 | 5.82 | O 55% | 0.94 | 1.27 | 0.39 | 0.87 |
| 64 | 5.86 | O 69% | 0.98 | 1.64 | 0.87 | 1.16 |
| 65 | 5.92 | O 62% | 0.91 | 1.59 | 0.25 | 0.92 |
| 66 | 6.02 | O 70% | 1.01 | 1.90 | 0.37 | 1.10 |
| 67 | 6.22 | O 66% | 0.79 | 1.67 | 0.81 | 1.09 |
| 68 | 6.35 | O 83% | 0.55 | 0.98 | 0.24 | 0.59 |
| 69 | 6.40 | O 75% | 0.89 | 1.14 | −0.27 | 0.59 |
| 70 | 6.50 | O 63% | 0.82 | 1.20 | 0.05 | 0.69 |
| 71 | 6.62 | O 81% | 0.71 | 1.79 | 1.06 | 1.19 |
| 72 | 6.63 | O 71% | 0.70 | 1.43 | 0.42 | 0.85 |
| 73 | 6.73 | O 72% | 0.74 | 0.91 | 0.90 | 0.85 |
| 74 | 6.75 | O 82% | 1.00 | 0.89 | 0.11 | 0.67 |
| 75 | 6.91 | O 70% | 0.68 | 0.68 | 0.72 | 0.69 |
| 76 | 6.98 | O 72% | 1.02 | 0.97 | 0.60 | 0.86 |
| 77 | 7.04 | O 83% | 0.57 | 0.67 | 0.20 | 0.48 |
| 78 | 7.07 | O 65% | 0.64 | 0.65 | 1.09 | 0.79 |
| 79 | 7.19 | O 78% | 1.20 | 0.88 | 0.94 | 1.01 |
| 80 | 7.31 | O 75% | 1.06 | 0.74 | 0.31 | 0.70 |
| 81 | 7.39 | O 81% | 0.84 | 0.82 | 0.74 | 0.80 |
| 82 | 7.42 | O 76% | 1.20 | 0.86 | 0.48 | 0.85 |
| 83 | 7.49 | O 80% | 1.36 | 0.78 | 0.93 | 1.02 |
| 84 | 7.69 | O 84% | 0.83 | 0.92 | 1.15 | 0.97 |
| 85 | 7.78 | O 83% | 0.89 | 0.91 | 0.70 | 0.83 |
| 86 | 7.93 | O 76% | 0.60 | 0.89 | 0.87 | 0.79 |
| 87 | 8.06 | O 65% | 1.28 | 1.35 | 1.23 | 1.29 |
| 88 | 8.17 | O 71% | 0.52 | 0.59 | 1.14 | 0.75 |
| 89 | 8.29 | O 80% | 0.71 | 0.88 | 0.53 | 0.71 |
| 90 | 8.40 | O 83% | 0.85 | 1.24 | 1.11 | 1.07 |
| 91 | 8.56 | O 81% | 0.06 | 0.21 | 1.35 | 0.54 |
| 92 | 8.79 | O 83% | 0.72 | 0.93 | 0.50 | 0.72 |
| 93 | 8.84 | O 80% | 0.31 | 0.85 | 1.39 | 0.85 |
| 94 | 9.09 | O 85% | 0.70 | 0.78 | 0.79 | 0.76 |
| 95 | 9.22 | O 83% | 0.69 | 0.56 | 0.05 | 0.43 |
| 96 | 9.47 | O 73% | 0.31 | 0.42 | 0.44 | 0.39 |
| 97 | 9.54 | O 63% | 0.46 | 0.44 | 0.53 | 0.48 |
| 98 | 9.64 | O 77% | 0.38 | 0.61 | 0.30 | 0.43 |
| 99 | 9.79 | O 77% | 0.41 | 0.64 | 0.68 | 0.58 |
| 100 | 9.97 | O 69% | 0.44 | 0.65 | 0.06 | 0.38 |
| 101 | 10.14 | O 84% | 0.46 | 0.68 | 0.30 | 0.48 |
| 102 | 10.46 | O 88% | 0.52 | 0.65 | 0.09 | 0.42 |
| 103 | 10.56 | O 89% | 0.30 | 0.47 | −0.09 | 0.23 |
| 104 | 10.89 | O 79% | 0.41 | 0.76 | 0.40 | 0.52 |
| 105 | 10.91 | O 87% | 0.40 | 0.56 | 0.05 | 0.34 |
| 106 | 11.13 | O 90% | 0.55 | 0.46 | 0.04 | 0.35 |
| 107 | 11.16 | O 83% | 0.36 | 0.69 | 0.70 | 0.58 |
| 108 | 11.26 | O 79% | 0.27 | 0.92 | 0.92 | 0.70 |
| 109 | 11.39 | O 75% | 0.54 | 0.76 | 1.18 | 0.83 |
| 110 | 11.43 | O 84% | 0.56 | 0.91 | 0.96 | 0.81 |
| 111 | 11.57 | O 85% | 0.39 | 0.71 | 0.22 | 0.44 |
| 112 | 11.59 | O 82% | 0.34 | 0.59 | 0.04 | 0.32 |
| 113 | 11.75 | O 57% | 0.40 | 0.80 | 1.49 | 0.89 |
| 114 | 11.85 | O 69% | 0.26 | 0.66 | 1.21 | 0.71 |
| 115 | 11.93 | O 74% | 0.44 | 0.72 | 1.17 | 0.78 |
| 116 | 11.96 | O 55% | 0.47 | 0.75 | 1.52 | 0.92 |
| 117 | 12.16 | O 64% | 0.41 | 0.59 | 0.56 | 0.52 |
| 118 | 12.26 | O 62% | 0.47 | 0.63 | 1.19 | 0.76 |
| 119 | 12.28 | O 76% | 0.28 | 0.43 | 0.32 | 0.34 |
| 120 | 12.47 | O 59% | 0.39 | 0.41 | 1.12 | 0.64 |
| 121 | 12.52 | O 66% | 0.38 | 0.48 | 0.73 | 0.53 |
| 122 | 12.57 | O 62% | 0.48 | 0.55 | 1.12 | 0.72 |
| 123 | 12.63 | O 77% | 0.41 | 0.32 | 0.21 | 0.31 |
| 124 | 12.76 | O 60% | 0.40 | 0.40 | 0.35 | 0.38 |
| 125 | 12.85 | O 70% | 0.36 | 0.45 | 0.25 | 0.36 |
| 126 | 13.04 | O 74% | 0.42 | 0.55 | 0.59 | 0.52 |
| 127 | 13.10 | O 71% | 0.29 | 0.47 | 0.58 | 0.45 |
| 128 | 13.22 | O 60% | 0.29 | 0.41 | 0.79 | 0.50 |
| 129 | 13.29 | O 68% | 0.52 | 0.60 | 0.60 | 0.57 |
| 130 | 13.40 | O 71% | 0.40 | 0.54 | 0.68 | 0.54 |
| 131 | 13.65 | O 80% | 0.57 | 0.43 | −0.03 | 0.32 |
| 132 | 13.72 | O 84% | 0.47 | 0.64 | 0.89 | 0.67 |
| 133 | 13.82 | O 76% | 0.52 | 0.56 | 0.73 | 0.60 |
| 134 | 13.94 | O 69% | 0.54 | 0.53 | 0.95 | 0.68 |
| 135 | 14.04 | O 73% | 0.57 | 0.29 | 0.37 | 0.41 |
| 136 | 14.19 | O 73% | 0.56 | 0.59 | 0.81 | 0.65 |
| 137 | 14.24 | O 63% | 0.74 | 0.68 | 0.91 | 0.78 |
| 138 | 14.38 | O 76% | 0.63 | 0.72 | 0.91 | 0.75 |
| 139 | 14.48 | O 81% | 0.55 | 0.56 | 0.57 | 0.56 |
| 140 | 14.65 | O 88% | 0.88 | 0.88 | 2.14 | 1.30 |
| 141 | 14.69 | O 80% | 0.45 | 0.63 | 0.80 | 0.63 |
| 142 | 14.94 | O 84% | 0.88 | 0.84 | 2.22 | 1.31 |
| 143 | 15.04 | O 86% | 0.50 | 0.20 | 0.69 | 0.46 |
| 144 | 15.51 | O 91% | 1.19 | 1.55 | 3.65 | 2.13 |
| 145 | 15.76 | O 85% | 0.53 | 0.19 | 0.74 | 0.49 |
| 146 | 15.90 | O 83% | 0.50 | 0.34 | 0.75 | 0.53 |
| 147 | 19.40 | O 86% | 0.85 | 0.65 | 2.15 | 1.22 |
| 148 | 19.58 | O 85% | 0.68 | 0.39 | 1.77 | 0.95 |
| 149 | 20.12 | O 88% | 0.70 | 0.69 | 1.78 | 1.06 |
| 150 | 20.36 | O 92% | 0.77 | 0.77 | 1.96 | 1.17 |
| 151 | 20.90 | O 85% | 0.65 | 0.64 | 1.83 | 1.04 |
| 152 | 21.27 | O 86% | 0.58 | 0.67 | 1.86 | 1.03 |
| 153 | 21.64 | O 95% | 0.64 | 0.90 | 2.23 | 1.26 |
| 154 | 21.90 | O 87% | 0.49 | 0.49 | 1.48 | 0.82 |
| 155 | 22.03 | O 86% | 0.56 | 0.57 | 1.74 | 0.96 |
| 156 | 22.50 | O 86% | 0.46 | 0.37 | 1.29 | 0.71 |
| 157 | 22.55 | O 87% | 0.50 | 0.58 | 1.76 | 0.95 |
| 158 | 22.71 | O 89% | 0.37 | 0.51 | 1.44 | 0.78 |
| 159 | 23.41 | O 82% | 0.37 | 0.50 | 1.13 | 0.67 |
| 160 | 23.57 | O 88% | 0.43 | 0.60 | 1.19 | 0.74 |
| 161 | 23.78 | O 87% | 0.48 | 0.49 | 1.42 | 0.80 |
| 162 | 24.00 | O 86% | 0.29 | 0.58 | 1.08 | 0.65 |
| 163 | 24.33 | O 83% | 0.32 | 0.40 | 0.85 | 0.53 |
| 164 | 24.81 | O 81% | 0.24 | 0.27 | 0.69 | 0.40 |
| 165 | 25.53 | O 78% | 0.09 | −0.11 | 0.69 | 0.22 |
| 166 | 25.81 | O 76% | 0.13 | 0.10 | 0.65 | 0.29 |
| 167 | 25.97 | O 76% | 0.20 | 0.18 | 0.50 | 0.29 |
| 168 | 26.26 | O 72% | 0.13 | 0.13 | 0.47 | 0.25 |
| 169 | 26.53 | O 74% | 0.22 | 0.17 | 0.52 | 0.31 |
| 170 | 26.71 | O 83% | 0.09 | 0.19 | 0.42 | 0.23 |
| 171 | 26.78 | O 81% | 0.03 | 0.24 | 0.27 | 0.18 |
| 172 | 27.01 | O 82% | 0.13 | 0.27 | 0.25 | 0.22 |
| 173 | 27.22 | O 81% | 0.12 | 0.44 | 0.23 | 0.26 |
| 174 | 27.41 | O 78% | 0.06 | 0.35 | 0.28 | 0.23 |
| 175 | 27.65 | O 79% | 0.07 | 0.14 | 0.42 | 0.21 |
| 176 | 27.81 | O 77% | −0.18 | 0.03 | 0.18 | 0.01 |
| 177 | 27.97 | O 77% | 0.03 | 0.05 | 0.17 | 0.08 |
| 178 | 28.19 | O 78% | −0.05 | 0.04 | 0.21 | 0.07 |
| 179 | 28.52 | O 76% | 0.01 | −0.05 | 0.39 | 0.12 |
| 180 | 28.74 | O 76% | 0.00 | 0.09 | 0.20 | 0.10 |

Over the whole mesh, with the branches numbered by frequency at each wave vector:

| Branch | Range (THz) | Mean γ | Its standard deviation | Heat capacity at 300 K (k) | Mostly |
| --- | --- | --- | --- | --- | --- |
| 1 | 0.16 to 0.78 | 2.75 | 0.57 | 0.999 | Tl 67% |
| 2 | 0.27 to 0.92 | 3.89 | 1.52 | 0.999 | Tl 58% |
| 3 | 0.53 to 1.00 | 3.22 | 1.28 | 0.998 | Tl 60% |
| 4 | 0.79 to 1.10 | 3.62 | 1.56 | 0.998 | Tl 57% |
| 5 | 0.95 to 1.18 | 2.35 | 1.38 | 0.997 | Tl 43% |
| 6 | 1.03 to 1.22 | 1.38 | 0.56 | 0.997 | Au 40% |
| 7 | 1.11 to 1.26 | 1.33 | 0.39 | 0.997 | Au 48% |
| 8 | 1.16 to 1.33 | 1.66 | 0.51 | 0.997 | Au 40% |
| 9 | 1.28 to 1.42 | 2.01 | 0.60 | 0.996 | Tl 36% |
| 10 | 1.33 to 1.46 | 1.75 | 0.33 | 0.996 | Au 33% |
| 11 | 1.44 to 1.58 | 1.80 | 0.37 | 0.995 | Au 31% |
| 12 | 1.50 to 1.62 | 1.70 | 0.29 | 0.995 | Au 33% |
| 13 | 1.57 to 1.67 | 1.86 | 0.27 | 0.994 | Ag 45% |
| 14 | 1.62 to 1.75 | 1.57 | 0.36 | 0.994 | Ag 39% |
| 15 | 1.70 to 1.81 | 1.72 | 0.30 | 0.993 | Ag 43% |
| 16 | 1.74 to 1.85 | 1.82 | 0.35 | 0.993 | Ag 42% |
| 17 | 1.80 to 1.89 | 1.87 | 0.32 | 0.993 | Ag 43% |
| 18 | 1.86 to 1.96 | 1.78 | 0.26 | 0.992 | Ag 41% |
| 19 | 1.93 to 2.04 | 1.85 | 0.28 | 0.992 | Ag 42% |
| 20 | 2.00 to 2.11 | 1.75 | 0.29 | 0.991 | Ag 40% |
| 21 | 2.06 to 2.16 | 1.74 | 0.28 | 0.990 | Ag 39% |
| 22 | 2.11 to 2.21 | 1.63 | 0.24 | 0.990 | Ag 41% |
| 23 | 2.15 to 2.25 | 1.63 | 0.20 | 0.990 | Ag 43% |
| 24 | 2.20 to 2.29 | 1.60 | 0.21 | 0.989 | Ag 43% |
| 25 | 2.26 to 2.38 | 1.62 | 0.21 | 0.989 | Ag 40% |
| 26 | 2.32 to 2.44 | 1.65 | 0.23 | 0.988 | Ag 42% |
| 27 | 2.36 to 2.54 | 1.69 | 0.22 | 0.987 | Ag 39% |
| 28 | 2.45 to 2.65 | 1.63 | 0.18 | 0.986 | Ag 34% |
| 29 | 2.56 to 2.76 | 1.70 | 0.24 | 0.985 | Ag 33% |
| 30 | 2.61 to 2.83 | 1.55 | 0.22 | 0.984 | Au 28% |
| 31 | 2.71 to 2.91 | 1.53 | 0.17 | 0.983 | O 23% |
| 32 | 2.82 to 2.96 | 1.63 | 0.19 | 0.982 | K 29% |
| 33 | 2.93 to 3.09 | 1.73 | 0.21 | 0.981 | K 30% |
| 34 | 3.00 to 3.15 | 1.57 | 0.24 | 0.980 | Au 25% |
| 35 | 3.07 to 3.20 | 1.49 | 0.22 | 0.979 | Au 28% |
| 36 | 3.14 to 3.30 | 1.78 | 0.23 | 0.978 | O 30% |
| 37 | 3.24 to 3.40 | 1.77 | 0.25 | 0.977 | O 34% |
| 38 | 3.32 to 3.47 | 1.98 | 0.27 | 0.976 | O 33% |
| 39 | 3.41 to 3.55 | 2.15 | 0.33 | 0.975 | O 33% |
| 40 | 3.48 to 3.65 | 2.07 | 0.29 | 0.973 | O 37% |
| 41 | 3.55 to 3.71 | 2.01 | 0.25 | 0.972 | O 41% |
| 42 | 3.60 to 3.82 | 1.92 | 0.32 | 0.971 | O 44% |
| 43 | 3.72 to 3.88 | 1.92 | 0.22 | 0.970 | O 45% |
| 44 | 3.81 to 4.00 | 1.92 | 0.25 | 0.968 | O 43% |
| 45 | 3.90 to 4.07 | 1.85 | 0.25 | 0.967 | O 45% |
| 46 | 4.02 to 4.22 | 1.80 | 0.21 | 0.965 | O 46% |
| 47 | 4.14 to 4.35 | 1.80 | 0.24 | 0.962 | O 47% |
| 48 | 4.29 to 4.44 | 1.67 | 0.25 | 0.960 | O 50% |
| 49 | 4.39 to 4.58 | 1.48 | 0.19 | 0.958 | O 53% |
| 50 | 4.51 to 4.70 | 1.46 | 0.27 | 0.956 | O 53% |
| 51 | 4.60 to 4.78 | 1.43 | 0.25 | 0.955 | O 54% |
| 52 | 4.69 to 4.91 | 1.44 | 0.21 | 0.953 | O 53% |
| 53 | 4.80 to 5.01 | 1.48 | 0.21 | 0.951 | O 53% |
| 54 | 4.88 to 5.08 | 1.43 | 0.17 | 0.949 | O 52% |
| 55 | 4.96 to 5.18 | 1.38 | 0.24 | 0.947 | O 52% |
| 56 | 5.05 to 5.27 | 1.23 | 0.23 | 0.945 | O 53% |
| 57 | 5.14 to 5.34 | 1.20 | 0.18 | 0.944 | O 53% |
| 58 | 5.22 to 5.43 | 1.12 | 0.15 | 0.942 | O 57% |
| 59 | 5.30 to 5.54 | 1.19 | 0.13 | 0.940 | O 56% |
| 60 | 5.38 to 5.63 | 1.19 | 0.18 | 0.938 | O 59% |
| 61 | 5.53 to 5.76 | 1.18 | 0.21 | 0.935 | O 59% |
| 62 | 5.60 to 5.80 | 1.15 | 0.17 | 0.933 | O 61% |
| 63 | 5.69 to 5.89 | 1.01 | 0.14 | 0.931 | O 61% |
| 64 | 5.75 to 6.02 | 1.02 | 0.13 | 0.929 | O 64% |
| 65 | 5.85 to 6.10 | 0.95 | 0.12 | 0.927 | O 63% |
| 66 | 5.95 to 6.23 | 0.91 | 0.13 | 0.924 | O 65% |
| 67 | 6.14 to 6.27 | 0.88 | 0.11 | 0.922 | O 68% |
| 68 | 6.20 to 6.37 | 0.78 | 0.10 | 0.919 | O 70% |
| 69 | 6.32 to 6.50 | 0.82 | 0.12 | 0.917 | O 70% |
| 70 | 6.42 to 6.57 | 0.75 | 0.12 | 0.915 | O 70% |
| 71 | 6.52 to 6.63 | 0.82 | 0.12 | 0.912 | O 70% |
| 72 | 6.58 to 6.72 | 0.90 | 0.11 | 0.911 | O 71% |
| 73 | 6.67 to 6.78 | 0.86 | 0.10 | 0.909 | O 73% |
| 74 | 6.75 to 6.88 | 0.84 | 0.09 | 0.906 | O 73% |
| 75 | 6.85 to 6.96 | 0.89 | 0.10 | 0.904 | O 74% |
| 76 | 6.92 to 7.01 | 0.81 | 0.09 | 0.902 | O 76% |
| 77 | 6.99 to 7.09 | 0.86 | 0.10 | 0.900 | O 74% |
| 78 | 7.07 to 7.21 | 0.85 | 0.09 | 0.898 | O 77% |
| 79 | 7.18 to 7.28 | 0.83 | 0.16 | 0.896 | O 76% |
| 80 | 7.27 to 7.38 | 0.92 | 0.22 | 0.893 | O 78% |
| 81 | 7.33 to 7.50 | 0.88 | 0.13 | 0.891 | O 78% |
| 82 | 7.42 to 7.66 | 0.78 | 0.10 | 0.887 | O 79% |
| 83 | 7.51 to 7.74 | 0.87 | 0.09 | 0.884 | O 80% |
| 84 | 7.68 to 7.83 | 0.88 | 0.10 | 0.881 | O 79% |
| 85 | 7.78 to 7.93 | 0.88 | 0.08 | 0.878 | O 80% |
| 86 | 7.89 to 8.02 | 1.05 | 0.17 | 0.875 | O 73% |
| 87 | 8.03 to 8.13 | 1.01 | 0.18 | 0.872 | O 73% |
| 88 | 8.11 to 8.28 | 0.96 | 0.14 | 0.869 | O 76% |
| 89 | 8.26 to 8.48 | 0.79 | 0.12 | 0.864 | O 75% |
| 90 | 8.40 to 8.69 | 0.84 | 0.10 | 0.859 | O 76% |
| 91 | 8.49 to 8.94 | 0.65 | 0.09 | 0.852 | O 72% |
| 92 | 8.65 to 9.02 | 0.68 | 0.08 | 0.849 | O 76% |
| 93 | 8.83 to 9.23 | 0.77 | 0.10 | 0.842 | O 74% |
| 94 | 9.09 to 9.32 | 0.61 | 0.09 | 0.837 | O 78% |
| 95 | 9.23 to 9.40 | 0.57 | 0.08 | 0.833 | O 76% |
| 96 | 9.42 to 9.61 | 0.51 | 0.08 | 0.827 | O 71% |
| 97 | 9.53 to 9.79 | 0.47 | 0.07 | 0.823 | O 73% |
| 98 | 9.67 to 9.86 | 0.51 | 0.06 | 0.819 | O 70% |
| 99 | 9.76 to 9.95 | 0.54 | 0.13 | 0.816 | O 68% |
| 100 | 9.90 to 10.13 | 0.48 | 0.11 | 0.812 | O 70% |
| 101 | 9.97 to 10.20 | 0.47 | 0.09 | 0.808 | O 75% |
| 102 | 10.11 to 10.49 | 0.48 | 0.08 | 0.800 | O 79% |
| 103 | 10.24 to 10.62 | 0.45 | 0.12 | 0.797 | O 79% |
| 104 | 10.41 to 10.88 | 0.51 | 0.10 | 0.790 | O 75% |
| 105 | 10.46 to 10.96 | 0.59 | 0.28 | 0.787 | O 73% |
| 106 | 10.58 to 11.10 | 0.41 | 0.05 | 0.783 | O 80% |
| 107 | 10.77 to 11.23 | 0.47 | 0.14 | 0.777 | O 76% |
| 108 | 10.92 to 11.27 | 0.50 | 0.12 | 0.774 | O 81% |
| 109 | 11.03 to 11.39 | 0.56 | 0.23 | 0.770 | O 80% |
| 110 | 11.14 to 11.48 | 0.55 | 0.11 | 0.767 | O 82% |
| 111 | 11.30 to 11.54 | 0.50 | 0.09 | 0.762 | O 78% |
| 112 | 11.47 to 11.66 | 0.59 | 0.07 | 0.758 | O 78% |
| 113 | 11.55 to 11.69 | 0.56 | 0.07 | 0.756 | O 78% |
| 114 | 11.61 to 11.87 | 0.68 | 0.17 | 0.752 | O 75% |
| 115 | 11.75 to 11.95 | 0.52 | 0.13 | 0.748 | O 78% |
| 116 | 11.85 to 12.01 | 0.62 | 0.08 | 0.745 | O 76% |
| 117 | 11.93 to 12.16 | 0.52 | 0.14 | 0.741 | O 76% |
| 118 | 12.05 to 12.30 | 0.51 | 0.05 | 0.737 | O 77% |
| 119 | 12.15 to 12.39 | 0.47 | 0.04 | 0.733 | O 75% |
| 120 | 12.33 to 12.46 | 0.46 | 0.05 | 0.728 | O 77% |
| 121 | 12.45 to 12.59 | 0.47 | 0.08 | 0.724 | O 79% |
| 122 | 12.54 to 12.66 | 0.45 | 0.07 | 0.721 | O 80% |
| 123 | 12.66 to 12.88 | 0.53 | 0.09 | 0.715 | O 77% |
| 124 | 12.75 to 13.01 | 0.53 | 0.06 | 0.710 | O 75% |
| 125 | 12.89 to 13.11 | 0.53 | 0.07 | 0.706 | O 75% |
| 126 | 13.00 to 13.18 | 0.50 | 0.07 | 0.703 | O 76% |
| 127 | 13.07 to 13.25 | 0.49 | 0.08 | 0.700 | O 76% |
| 128 | 13.14 to 13.38 | 0.53 | 0.08 | 0.697 | O 72% |
| 129 | 13.22 to 13.46 | 0.53 | 0.10 | 0.693 | O 71% |
| 130 | 13.36 to 13.55 | 0.59 | 0.08 | 0.689 | O 62% |
| 131 | 13.54 to 13.71 | 0.50 | 0.12 | 0.683 | O 78% |
| 132 | 13.67 to 13.78 | 0.52 | 0.09 | 0.679 | O 79% |
| 133 | 13.80 to 13.95 | 0.55 | 0.10 | 0.674 | O 78% |
| 134 | 13.94 to 14.08 | 0.57 | 0.06 | 0.669 | O 73% |
| 135 | 14.07 to 14.27 | 0.69 | 0.07 | 0.663 | O 67% |
| 136 | 14.16 to 14.41 | 0.78 | 0.12 | 0.658 | O 63% |
| 137 | 14.23 to 14.45 | 0.72 | 0.08 | 0.657 | O 65% |
| 138 | 14.35 to 14.59 | 0.69 | 0.08 | 0.652 | O 66% |
| 139 | 14.47 to 14.67 | 0.58 | 0.09 | 0.648 | O 69% |
| 140 | 14.61 to 14.78 | 0.69 | 0.17 | 0.643 | O 81% |
| 141 | 14.72 to 14.97 | 0.61 | 0.19 | 0.638 | O 80% |
| 142 | 14.95 to 15.19 | 0.72 | 0.41 | 0.631 | O 78% |
| 143 | 15.08 to 15.56 | 0.74 | 0.25 | 0.618 | O 87% |
| 144 | 15.58 to 15.89 | 0.93 | 0.51 | 0.607 | O 86% |
| 145 | 15.76 to 17.58 | 1.42 | 0.46 | 0.576 | O 86% |
| 146 | 15.95 to 19.06 | 1.30 | 0.47 | 0.546 | O 85% |
| 147 | 18.39 to 19.64 | 1.31 | 0.12 | 0.484 | O 85% |
| 148 | 19.20 to 19.82 | 1.08 | 0.14 | 0.465 | O 85% |
| 149 | 19.85 to 20.43 | 1.02 | 0.09 | 0.449 | O 86% |
| 150 | 20.34 to 21.00 | 1.03 | 0.12 | 0.437 | O 87% |
| 151 | 20.74 to 21.27 | 0.99 | 0.05 | 0.421 | O 87% |
| 152 | 21.12 to 21.64 | 1.04 | 0.05 | 0.411 | O 87% |
| 153 | 21.64 to 21.88 | 1.09 | 0.12 | 0.398 | O 91% |
| 154 | 21.71 to 22.18 | 1.04 | 0.09 | 0.392 | O 89% |
| 155 | 21.95 to 22.36 | 0.96 | 0.09 | 0.384 | O 88% |
| 156 | 22.32 to 22.59 | 0.97 | 0.09 | 0.376 | O 89% |
| 157 | 22.55 to 22.77 | 0.77 | 0.05 | 0.369 | O 89% |
| 158 | 22.68 to 23.22 | 0.73 | 0.10 | 0.363 | O 87% |
| 159 | 23.14 to 23.45 | 0.79 | 0.07 | 0.350 | O 86% |
| 160 | 23.43 to 23.69 | 0.76 | 0.05 | 0.343 | O 87% |
| 161 | 23.68 to 23.90 | 0.70 | 0.07 | 0.337 | O 86% |
| 162 | 23.98 to 24.38 | 0.62 | 0.03 | 0.325 | O 84% |
| 163 | 24.32 to 24.70 | 0.46 | 0.06 | 0.318 | O 81% |
| 164 | 24.66 to 25.00 | 0.40 | 0.02 | 0.308 | O 80% |
| 165 | 25.40 to 25.63 | 0.21 | 0.03 | 0.291 | O 78% |
| 166 | 25.73 to 25.83 | 0.34 | 0.03 | 0.284 | O 80% |
| 167 | 25.92 to 26.14 | 0.26 | 0.01 | 0.279 | O 73% |
| 168 | 26.21 to 26.63 | 0.24 | 0.04 | 0.269 | O 74% |
| 169 | 26.53 to 26.72 | 0.23 | 0.05 | 0.263 | O 78% |
| 170 | 26.71 to 26.82 | 0.23 | 0.03 | 0.261 | O 82% |
| 171 | 26.79 to 26.99 | 0.23 | 0.03 | 0.258 | O 80% |
| 172 | 26.95 to 27.12 | 0.22 | 0.03 | 0.255 | O 81% |
| 173 | 27.13 to 27.37 | 0.25 | 0.02 | 0.250 | O 80% |
| 174 | 27.36 to 27.71 | 0.17 | 0.04 | 0.243 | O 78% |
| 175 | 27.64 to 27.89 | 0.13 | 0.05 | 0.238 | O 77% |
| 176 | 27.82 to 28.06 | 0.10 | 0.04 | 0.234 | O 77% |
| 177 | 27.94 to 28.19 | 0.14 | 0.04 | 0.231 | O 77% |
| 178 | 28.18 to 28.42 | 0.10 | 0.02 | 0.227 | O 77% |
| 179 | 28.31 to 28.63 | 0.11 | 0.02 | 0.222 | O 76% |
| 180 | 28.60 to 28.94 | 0.06 | 0.02 | 0.217 | O 76% |

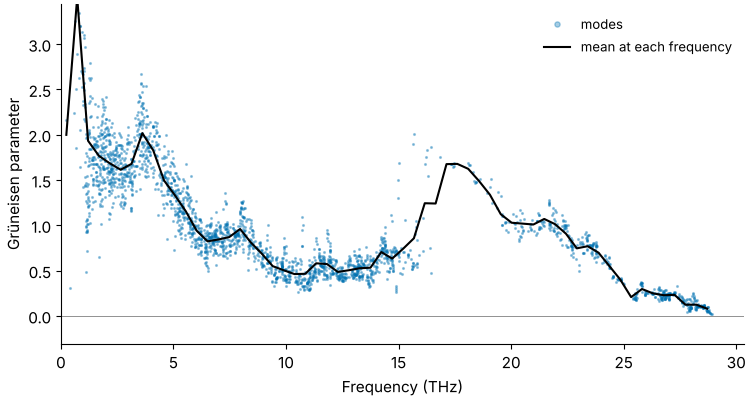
The volume Grüneisen parameters of 2,500 modes of ordering F2-1 picked at random from the mesh, of which 21 lie outside the plot. A positive one softens as the crystal swells. Modes with a negative one hold 0.0% of the heat capacity at 300 K.

#### Expansion to first order

Warming at a fixed cell builds up a thermal pressure, positive in compression, whose slope with temperature is Σ c·γᵢ/V over the modes, where c is a mode's heat capacity. Letting the cell yield turns that into α = S·Σ c·γ/V. At 300 K, Cv = 2.2933 k per atom and V = 13.610 Å³ per atom, so Cv/V = 2.3265 MPa/K.

| Direction | γ, weighted by heat capacity | Thermal pressure's slope (MPa/K) | α (10⁻⁶/K) |
| --- | --- | --- | --- |
| xx | 1.147 | 2.669 | 21.56 |
| yy | 1.259 | 2.928 | 13.11 |
| zz | 1.084 | 2.521 | 10.92 |
| yz | 0.305 | 0.710 | 48.23 |
| xz | 0.020 | 0.046 | −13.87 |
| xy | −0.084 | −0.195 | −28.37 |

The first three add up to a volume coefficient of 45.6×10⁻⁶/K, and the shears are engineering strains. The tensor's principal values are −12.9, 12.8, 45.7×10⁻⁶/K. Zero-point motion alone swells the static cell by 0.66% in volume. The heat capacity at constant pressure adds T·V·α·C·α, which is 0.0481 k per atom at 300 K.

| T (K) | γ = αBV/Cv | α along a (10⁻⁶/K) | along b | along c | α volume | Volume over the static one (%) | Cp (J/(K mol of atoms)) |
| --- | --- | --- | --- | --- | --- | --- | --- |
| 30 | 2.570 | 7.37 | −1.69 | 0.29 | 12.78 | 0.671 | 2.655 |
| 40 | 2.419 | 9.62 | 0.08 | −0.43 | 17.37 | 0.686 | 3.837 |
| 50 | 2.297 | 11.43 | 1.97 | −1.17 | 21.23 | 0.705 | 4.945 |
| 75 | 2.039 | 14.66 | 5.94 | −2.69 | 28.37 | 0.768 | 7.461 |
| 100 | 1.839 | 16.74 | 8.65 | −3.63 | 33.11 | 0.845 | 9.675 |
| 125 | 1.690 | 18.16 | 10.45 | −4.12 | 36.42 | 0.932 | 11.604 |
| 150 | 1.579 | 19.16 | 11.66 | −4.30 | 38.85 | 1.026 | 13.266 |
| 200 | 1.431 | 20.43 | 13.09 | −4.17 | 42.13 | 1.229 | 15.931 |
| 250 | 1.337 | 21.14 | 13.82 | −3.77 | 44.20 | 1.446 | 17.936 |
| 300 | 1.274 | 21.57 | 14.24 | −3.32 | 45.60 | 1.670 | 19.468 |
| 350 | 1.231 | 21.83 | 14.49 | −2.92 | 46.57 | 1.901 | 20.651 |
| 400 | 1.199 | 22.00 | 14.66 | −2.58 | 47.28 | 2.136 | 21.576 |
| 450 | 1.176 | 22.12 | 14.77 | −2.31 | 47.80 | 2.373 | 22.312 |
| 500 | 1.158 | 22.20 | 14.85 | −2.08 | 48.19 | 2.613 | 22.905 |
| 600 | 1.134 | 22.31 | 14.95 | −1.76 | 48.74 | 3.098 | 23.799 |
| 700 | 1.118 | 22.37 | 15.01 | −1.54 | 49.09 | 3.587 | 24.442 |

Under 30 K the mesh is too coarse for the few modes that count. By 800 K the strain from warming has passed 1.7% in the mean or 3% in one direction, and a theory of first order gives no value.

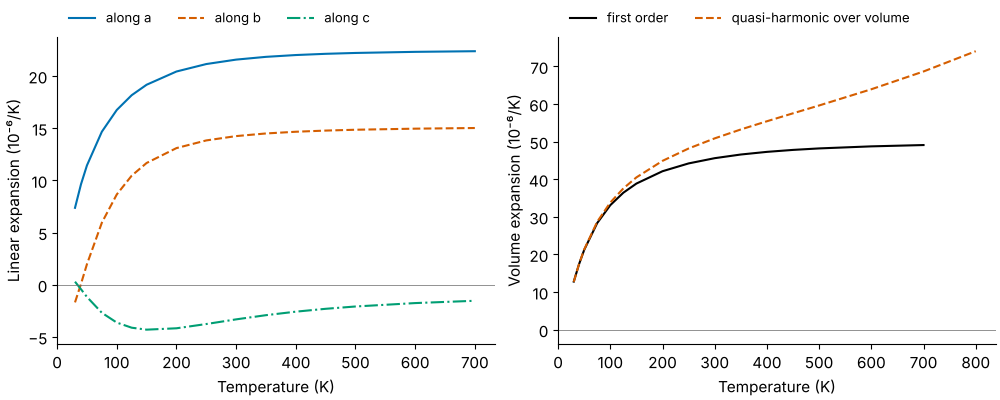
The coefficients of thermal expansion of ordering F2-1, along the conventional cell's axes to first order (left) and of its volume (right). The first-order curves end before the strain from warming passes 1.7% in the mean or 3% in one direction. The quasi-harmonic curve ends where its least free energy leaves the volumes in the fit, or at 1,000 K.

#### The quasi-harmonic approximation over volume

At each of these volumes the cell's shape and the atoms were relaxed in the static potential, and the phonons were calculated again. Energies are in meV per atom, the static one being measured from the static minimum.

| Change (%) | Volume (Å³/atom) | Static energy | Static pressure (GPa) | Lowest mode (THz) | Mean (THz) | Phonons' free energy at 0 K | 300 K | 600 K | 900 K | In the fit |
| --- | --- | --- | --- | --- | --- | --- | --- | --- | --- | --- |
| −3.5 | 13.133 | 3.73 | 2.623 | 0.18 | 10.814 | 67.08 | 30.66 | −66.28 | −199.75 | yes |
| −2.0 | 13.337 | 1.17 | 1.413 | 0.17 | 10.717 | 66.48 | 29.35 | −68.65 | −203.24 | yes |
| −1.0 | 13.473 | 0.28 | 0.678 | 0.16 | 10.656 | 66.10 | 28.47 | −70.27 | −205.62 | yes |
| 0.0 | 13.610 | 0.00 | 0.000 | 0.15 | 10.597 | 65.74 | 27.58 | −71.92 | −208.05 | yes |
| 1.0 | 13.746 | 0.27 | −0.622 | 0.14 | 10.539 | 65.38 | 26.58 | −73.78 | −210.80 | yes |
| 2.0 | 13.882 | 1.04 | −1.185 | 0.13 | 10.487 | 65.06 | 25.77 | −75.29 | −213.03 | yes |
| 3.5 | 14.086 | 3.04 | −1.930 | 0.11 | 10.417 | 64.62 | 24.51 | −77.65 | −216.54 | yes |
| 5.0 | 14.290 | 5.91 | −2.556 | 0.12 | 10.348 | 64.20 | 23.19 | −80.18 | −220.29 | yes |
| 7.0 | 14.562 | 10.80 | −3.133 | 0.08i | 10.285 | 63.80 | 21.55 | −83.36 | −225.03 | no |
| 9.5 | 14.902 | 17.48 | −2.922 | 0.48i | 10.314 | 63.99 | 21.41 | −83.66 | −225.34 | no |

Modes that are imaginary or under 0.1 THz are left out of the sums, and take their entropy with them. So the fit uses the longest run of volumes round the static one in which a real lowest mode keeps a third of its frequency, the share that is left out changes by under 0.05%, the cell relaxed, and the results lie on smooth curves.

The static energy is fitted by a third-order Birch–Murnaghan curve, which gives the calculated pressures within 0.03 GPa, and the phonons' free energy by a parabola, which misses it at 300 K by at most 0.080 meV per atom. Their sum F is least at the equilibrium volume. There B = V·∂²F/∂V², α = (∂s/∂V)/B with s the entropy, and Cp = Cv + T·V·B·α².

| T (K) | Volume (Å³/atom) | B (GPa) | α volume (10⁻⁶/K) | The same to first order | Cp (J/(K mol of atoms)) |
| --- | --- | --- | --- | --- | --- |
| 0 | 13.6966 | 63.4 | 0.0 | 0.0 | 0.000 |
| 50 | 13.7035 | 62.9 | 21.3 | 21.2 | 5.003 |
| 75 | 13.7122 | 62.4 | 28.7 | 28.4 | 7.515 |
| 100 | 13.7229 | 61.9 | 33.8 | 33.1 | 9.721 |
| 125 | 13.7351 | 61.3 | 37.6 | 36.4 | 11.643 |
| 150 | 13.7486 | 60.6 | 40.5 | 38.8 | 13.299 |
| 200 | 13.7781 | 59.4 | 44.9 | 42.1 | 15.957 |
| 250 | 13.8102 | 58.0 | 48.2 | 44.2 | 17.960 |
| 300 | 13.8444 | 56.7 | 50.9 | 45.6 | 19.494 |
| 350 | 13.8805 | 55.3 | 53.2 | 46.6 | 20.684 |
| 400 | 13.9181 | 53.9 | 55.4 | 47.3 | 21.622 |
| 450 | 13.9577 | 52.5 | 57.5 | 47.8 | 22.376 |
| 500 | 13.9985 | 51.1 | 59.6 | 48.2 | 22.994 |
| 600 | 14.0853 | 48.2 | 63.9 | 48.7 | 23.960 |
| 700 | 14.1790 | 45.3 | 68.7 | 49.1 | 24.712 |
| 800 | 14.2802 | 42.2 | 74.0 | none | 25.358 |

By 900 K the least free energy has left the volumes in the fit, and no value is given.

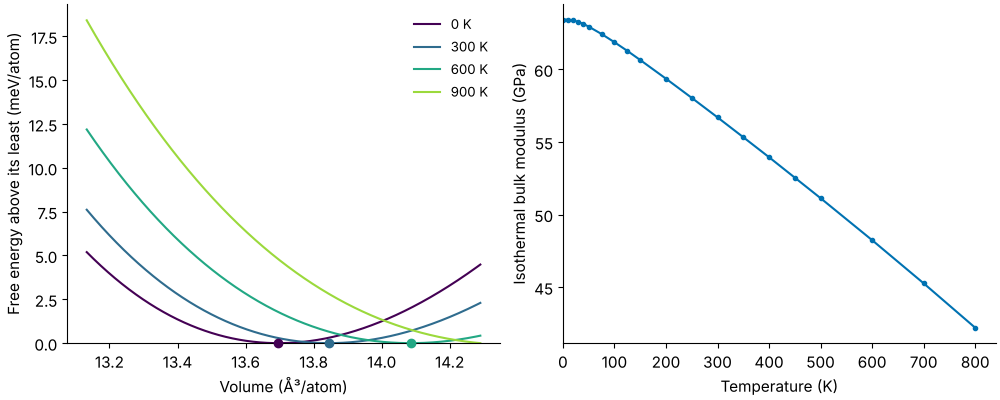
The fitted quasi-harmonic free energy of ordering F2-1 against volume, each curve measured from its own lowest value, with a dot on each minimum that lies inside the range (left). The bulk modulus is the curvature at the minimum (right).

#### Error bars

The first-order calculation was repeated with a supercell of 1320 atoms, a mesh of 6×4×4 and strains of ±1.0%. Its lowest mode is 1.03i THz. At 300 K the two runs give the following.

| Run | α along a (10⁻⁶/K) | along b | along c | α volume | γ = αBV/Cv | Static B (GPa) | Cp (J/(K mol of atoms)) | Entropy (J/(K mol of atoms)) |
| --- | --- | --- | --- | --- | --- | --- | --- | --- |
| Main | 21.57 | 14.24 | −3.32 | 45.60 | 1.27 | 65.03 | 19.47 | 24.02 |
| Repeated | 26.94 | 17.72 | −6.05 | 45.84 | 1.28 | 64.91 | 19.44 | 23.99 |

The fit over volume was repeated without an outer volume.

| Fit | B (GPa) | α volume (10⁻⁶/K) |
| --- | --- | --- |
| All volumes | 56.69 | 50.87 |
| Without the smallest | 57.41 | 50.34 |
| Without the largest | 57.22 | 50.27 |

The potential was tested against r²SCAN+rVV10 in a cell of 60 atoms of ordering F2-1, at rest and with every atom moved at random by about 0.06 Å along each axis, one way and then the opposite way. The part of the forces that changes sign is harmonic, and the part that keeps its sign is anharmonic.

| Part | DFT's rms force (eV/Å) | The potential's over DFT's, by least squares | Rms miss |
| --- | --- | --- | --- |
| Harmonic | 1.2583 | 1.01 | 3% |
| Anharmonic | 0.2612 | 1.01 | 7% |

Scaling each set of constants to match DFT gives a further row. The expansion goes as the cubic constants over the square of the harmonic ones, γ as their plain ratio, B as the harmonic ones, and the entropy as −1.5R times their logarithm.

| Value | Source | Arithmetic | Change |
| --- | --- | --- | --- |
| Volume expansion, first order (10⁻⁶/K) | supercell, mesh and strain | 45.84 − 45.60 | 0.24 |
| Volume expansion, first order (10⁻⁶/K) | the two theories | 50.87 − 45.60 | 5.27 |
| Volume expansion, first order (10⁻⁶/K) | the potential against DFT | 45.60 × (1.01²/1.01 − 1) | 0.46 |
| Volume expansion, quasi-harmonic over volume (10⁻⁶/K) | the two theories | 45.60 − 50.87 | −5.27 |
| Volume expansion, quasi-harmonic over volume (10⁻⁶/K) | the fit's range | 50.27 − 50.87 | −0.60 |
| Volume expansion, quasi-harmonic over volume (10⁻⁶/K) | the potential against DFT | 50.87 × (1.01²/1.01 − 1) | 0.51 |
| Grüneisen parameter, αBV/Cv | supercell, mesh and strain | 1.28 − 1.27 | 0.01 |
| Grüneisen parameter, αBV/Cv | the two theories | 5.27 × 0.0280, which is BV/Cv in 10⁶ K | 0.15 |
| Grüneisen parameter, αBV/Cv | the potential against DFT | 1.27 × (1.01/1.01 − 1) | 0.00 |
| Cp (J/(K mol of atoms)) | supercell, mesh and strain | 19.44 − 19.47 | −0.03 |
| Cp (J/(K mol of atoms)) | the expansion's bar | 2 × 5.30/71.38 × 0.40, which is Cp − Cv; 71.38 is the sum of the principal expansions without their signs | 0.06 |
| Vibrational entropy (J/(K mol of atoms)) | supercell, mesh and strain | 23.99 − 24.02 | −0.03 |
| Vibrational entropy (J/(K mol of atoms)) | the potential against DFT | 1.5R × ln 1.01 | 0.12 |
| Static bulk modulus (GPa) | supercell, mesh and strain | 64.91 − 65.03 | −0.12 |
| Static bulk modulus (GPa) | the potential against DFT | 65.03 × (1/1.01 − 1) | −0.64 |
| Bulk modulus, quasi-harmonic over volume (GPa) | the fit's range | 57.41 − 56.69 | 0.72 |
| Bulk modulus, quasi-harmonic over volume (GPa) | the potential against DFT | 56.69 × (1/1.01 − 1) | −0.56 |

A value's bar is the root of the sum of the squares of its changes, and at least one in the last place that is printed.

### Ordering F2-2

The ordering (P1, 60 atoms) was taken from DFT and relaxed again in the learned potential, since phonons need a structure at rest in the forces that are used. Its volume went from 13.499 to 13.630 Å³ per atom, a change of 1.0%, and the furthest that an atom moved within the cell was 0.117 Å. The conventional cell is then a = 8.615, b = 9.896 and c = 10.732 Å, with α = 111.0°, β = 104.6° and γ = 92.2°.

The force constants come from moving each of the 60 atoms of the primitive cell by ±0.02 Å along three axes, in a supercell of 3180 atoms whose shortest repeat is 37.8 Å. On a mesh of 8×6×6 wave vectors, which avoids Γ, the frequencies reach 28.89 THz and average 10.61 THz. The lowest is 0.17 THz, so none on this mesh is imaginary.

The softest interpolated modes were calculated again in supercells that hold their wave vectors, which are given in the conventional cell's reciprocal axes.

| q | Atoms in the supercell | Lowest mode as interpolated (THz) | Calculated directly (THz) |
| --- | --- | --- | --- |
| (0, 1/8, 0) | 480 | 0.07i | 0.19 |

The mesh's modes are spread as follows, per atom of the crystal. Each mode is divided among the elements by their shares of its kinetic energy.

| Frequency (THz) | All | O | K | V | Ag | Au | Tl |
| --- | --- | --- | --- | --- | --- | --- | --- |
| 0.00 to 0.96 | 0.0571 | 0.0041 | 0.0004 | 0.0035 | 0.0057 | 0.0077 | 0.0356 |
| 0.96 to 1.93 | 0.2411 | 0.0224 | 0.0023 | 0.0150 | 0.0632 | 0.0841 | 0.0542 |
| 1.93 to 2.89 | 0.2243 | 0.0336 | 0.0102 | 0.0225 | 0.0842 | 0.0658 | 0.0081 |
| 2.89 to 3.85 | 0.1824 | 0.0590 | 0.0439 | 0.0386 | 0.0238 | 0.0162 | 0.0008 |
| 3.85 to 4.82 | 0.1640 | 0.0761 | 0.0167 | 0.0494 | 0.0120 | 0.0093 | 0.0006 |
| 4.82 to 5.78 | 0.1730 | 0.0985 | 0.0165 | 0.0504 | 0.0041 | 0.0032 | 0.0003 |
| 5.78 to 6.74 | 0.1750 | 0.1183 | 0.0044 | 0.0472 | 0.0029 | 0.0020 | 0.0002 |
| 6.74 to 7.71 | 0.1696 | 0.1288 | 0.0026 | 0.0356 | 0.0014 | 0.0011 | 0.0001 |
| 7.71 to 8.67 | 0.1152 | 0.0888 | 0.0022 | 0.0227 | 0.0006 | 0.0008 | 0.0000 |
| 8.67 to 9.63 | 0.0992 | 0.0718 | 0.0003 | 0.0255 | 0.0006 | 0.0010 | 0.0000 |
| 9.63 to 10.59 | 0.1329 | 0.0971 | 0.0001 | 0.0335 | 0.0007 | 0.0014 | 0.0000 |
| 10.59 to 11.56 | 0.1348 | 0.1059 | 0.0000 | 0.0280 | 0.0003 | 0.0005 | 0.0000 |
| 11.56 to 12.52 | 0.1544 | 0.1194 | 0.0000 | 0.0338 | 0.0002 | 0.0010 | 0.0000 |
| 12.52 to 13.48 | 0.1360 | 0.0987 | 0.0000 | 0.0358 | 0.0002 | 0.0013 | 0.0000 |
| 13.48 to 14.45 | 0.1252 | 0.0921 | 0.0000 | 0.0308 | 0.0001 | 0.0022 | 0.0000 |
| 14.45 to 15.41 | 0.0824 | 0.0621 | 0.0000 | 0.0194 | 0.0000 | 0.0008 | 0.0000 |
| 15.41 to 16.37 | 0.0402 | 0.0354 | 0.0000 | 0.0039 | 0.0000 | 0.0008 | 0.0000 |
| 16.37 to 17.34 | 0.0131 | 0.0114 | 0.0000 | 0.0016 | 0.0000 | 0.0001 | 0.0000 |
| 17.34 to 18.30 | 0.0133 | 0.0116 | 0.0000 | 0.0016 | 0.0000 | 0.0001 | 0.0000 |
| 18.30 to 19.26 | 0.0181 | 0.0157 | 0.0000 | 0.0022 | 0.0000 | 0.0002 | 0.0000 |
| 19.26 to 20.23 | 0.0207 | 0.0176 | 0.0000 | 0.0030 | 0.0000 | 0.0001 | 0.0000 |
| 20.23 to 21.19 | 0.0411 | 0.0359 | 0.0000 | 0.0051 | 0.0000 | 0.0001 | 0.0000 |
| 21.19 to 22.15 | 0.0653 | 0.0576 | 0.0000 | 0.0076 | 0.0000 | 0.0001 | 0.0000 |
| 22.15 to 23.12 | 0.0380 | 0.0336 | 0.0000 | 0.0043 | 0.0000 | 0.0001 | 0.0000 |
| 23.12 to 24.08 | 0.0653 | 0.0553 | 0.0000 | 0.0099 | 0.0000 | 0.0001 | 0.0000 |
| 24.08 to 25.04 | 0.0514 | 0.0419 | 0.0000 | 0.0094 | 0.0000 | 0.0001 | 0.0000 |
| 25.04 to 26.01 | 0.0336 | 0.0254 | 0.0000 | 0.0081 | 0.0000 | 0.0000 | 0.0000 |
| 26.01 to 26.97 | 0.0669 | 0.0522 | 0.0000 | 0.0147 | 0.0000 | 0.0000 | 0.0000 |
| 26.97 to 27.93 | 0.0990 | 0.0778 | 0.0000 | 0.0211 | 0.0000 | 0.0000 | 0.0000 |
| 27.93 to 28.90 | 0.0677 | 0.0518 | 0.0000 | 0.0159 | 0.0000 | 0.0000 | 0.0000 |

#### Heat capacity and entropy

With x = hν/kT, a mode adds k·x²eˣ/(eˣ − 1)² to the heat capacity, k[x/(eˣ − 1) − ln(1 − e⁻ˣ)] to the entropy, and hν/2 + kT ln(1 − e⁻ˣ) to the free energy. These are averaged over the mesh, and given per atom. The mean square frequency is 176.05 THz², which corresponds to a Debye temperature of (h/k)·√(5⟨ν²⟩/3) = 822 K.

| T (K) | Free energy (meV) | Energy (meV) | Entropy (k) | Cv (k) | Cv (J/(g K)) |
| --- | --- | --- | --- | --- | --- |
| 0 | 65.81 | 65.81 | 0.0000 | 0.0000 | 0.0000 |
| 30 | 65.67 | 66.12 | 0.1749 | 0.3217 | 0.0555 |
| 40 | 65.47 | 66.46 | 0.2869 | 0.4620 | 0.0797 |
| 50 | 65.17 | 66.91 | 0.4043 | 0.5938 | 0.1024 |
| 75 | 63.98 | 68.52 | 0.7030 | 0.8931 | 0.1540 |
| 100 | 62.15 | 70.73 | 0.9967 | 1.1552 | 0.1992 |
| 125 | 59.69 | 73.47 | 1.2795 | 1.3823 | 0.2383 |
| 150 | 56.64 | 76.67 | 1.5492 | 1.5771 | 0.2719 |
| 200 | 48.87 | 84.16 | 2.0476 | 1.8871 | 0.3253 |
| 250 | 39.07 | 92.81 | 2.4947 | 2.1179 | 0.3651 |
| 300 | 27.44 | 102.33 | 2.8969 | 2.2921 | 0.3952 |
| 350 | 14.16 | 112.51 | 3.2607 | 2.4245 | 0.4180 |
| 400 | −0.61 | 123.18 | 3.5914 | 2.5262 | 0.4355 |
| 450 | −16.74 | 134.24 | 3.8936 | 2.6050 | 0.4491 |
| 500 | −34.13 | 145.61 | 4.1714 | 2.6668 | 0.4598 |
| 600 | −72.26 | 169.00 | 4.6661 | 2.7554 | 0.4750 |
| 700 | −114.36 | 193.01 | 5.0955 | 2.8138 | 0.4851 |
| 800 | −159.93 | 217.44 | 5.4740 | 2.8541 | 0.4921 |
| 900 | −208.59 | 242.16 | 5.8119 | 2.8828 | 0.4970 |
| 1000 | −260.00 | 267.10 | 6.1168 | 2.9039 | 0.5006 |

#### Stiffness

The cell was strained by ±0.6% in each of the six Voigt directions, with shears as engineering strains, and its atoms were relaxed each time. x, y and z are the Cartesian axes in which the conventional cell's unit vectors are a = (1.000, 0.000, 0.000), b = (−0.039, 0.999, 0.000), c = (−0.252, −0.369, 0.894). Stresses are in GPa, and positive in tension.

| Strain | xx | yy | zz | yz | xz | xy | Energy (meV/atom) | Largest shift (Å) |
| --- | --- | --- | --- | --- | --- | --- | --- | --- |
| +xx | 0.434 | 0.289 | 0.361 | −0.031 | 0.018 | 0.044 | 0.112 | 0.024 |
| −xx | −0.465 | −0.305 | −0.376 | 0.032 | −0.011 | −0.042 | 0.118 | 0.021 |
| +yy | 0.287 | 0.543 | 0.449 | −0.015 | 0.013 | 0.073 | 0.141 | 0.034 |
| −yy | −0.308 | −0.590 | −0.474 | 0.009 | −0.017 | −0.073 | 0.149 | 0.034 |
| +zz | 0.358 | 0.451 | 0.961 | −0.159 | −0.001 | 0.103 | 0.248 | 0.023 |
| −zz | −0.379 | −0.473 | −0.994 | 0.162 | 0.001 | −0.104 | 0.253 | 0.023 |
| +yz | −0.034 | −0.013 | −0.162 | 0.150 | 0.026 | 0.012 | 0.039 | 0.018 |
| −yz | 0.028 | 0.009 | 0.159 | −0.152 | −0.026 | −0.011 | 0.040 | 0.018 |
| +xz | 0.011 | 0.012 | −0.003 | 0.026 | 0.175 | −0.024 | 0.046 | 0.016 |
| −xz | −0.018 | −0.017 | −0.002 | −0.027 | −0.176 | 0.025 | 0.046 | 0.015 |
| +xy | 0.041 | 0.072 | 0.102 | 0.012 | −0.025 | 0.182 | 0.047 | 0.015 |
| −xy | −0.045 | −0.075 | −0.104 | −0.011 | 0.025 | −0.177 | 0.046 | 0.016 |

Each column of the stiffness is the difference between two such stresses over 0.012. So C₁₁ = (0.434 − (−0.465))/0.012 = 74.9 GPa. Making the matrix symmetric and giving it the relaxed structure's symmetry changes no entry by more than 0.1 GPa.

| C (GPa) | xx | yy | zz | yz | xz | xy |
| --- | --- | --- | --- | --- | --- | --- |
| xx | 74.9 | 49.5 | 61.4 | −5.2 | 2.5 | 7.2 |
| yy | 49.5 | 94.4 | 77.0 | −1.9 | 2.5 | 12.2 |
| zz | 61.4 | 77.0 | 162.9 | −26.7 | −0.1 | 17.2 |
| yz | −5.2 | −1.9 | −26.7 | 25.1 | 4.4 | 1.9 |
| xz | 2.5 | 2.5 | −0.1 | 4.4 | 29.2 | −4.1 |
| xy | 7.2 | 12.2 | 17.2 | 1.9 | −4.1 | 29.9 |

Its least eigenvalue is 13.9 GPa, so it resists every strain. Its inverse is the compliance S, and one over the sum of S's upper left nine entries is the static bulk modulus under even pressure, 60.9 GPa.

#### Grüneisen parameters

The force constants were calculated again in each of the twelve strained cells. A mode with eigenvector e and angular frequency ω then has γᵢ = −⟨e|∂D/∂εᵢ|e⟩/(2ω²) = −∂ln ω/∂εᵢ, where D is the dynamical matrix, and its volume parameter is the mean of γ along x, y and z. The optical modes at Γ are these. Modes within 0.005 THz share their mean. No separate long-range electric term is added to the phonons, so the splitting of longitudinal from transverse optical modes is missing at Γ and rough near it.

| Mode | THz | Mostly | γ xx | γ yy | γ zz | γ volume |
| --- | --- | --- | --- | --- | --- | --- |
| 4 | 0.68 | Tl 79% | 7.29 | −0.69 | 6.48 | 4.36 |
| 5 | 0.91 | Tl 89% | 7.21 | 5.57 | 3.31 | 5.36 |
| 6 | 0.98 | Au 46% | 1.14 | 1.55 | −1.50 | 0.40 |
| 7 | 1.06 | Tl 78% | 5.34 | 3.13 | 1.52 | 3.33 |
| 8 | 1.15 | Tl 73% | 4.49 | 4.01 | 2.46 | 3.65 |
| 9 | 1.27 | Au 63% | 0.58 | 0.83 | −1.19 | 0.07 |
| 10 | 1.35 | Tl 37% | 1.76 | 2.50 | 1.86 | 2.04 |
| 11 | 1.46 | Tl 35% | 2.11 | 2.91 | 2.07 | 2.36 |
| 12 | 1.57 | Ag 50% | 2.02 | 3.49 | 0.76 | 2.09 |
| 13 | 1.60 | Ag 42% | 1.67 | 1.62 | 1.81 | 1.70 |
| 14 | 1.63 | Au 36% | 2.64 | 2.21 | 2.63 | 2.50 |
| 15 | 1.69 | Ag 45% | 1.70 | 1.27 | 0.47 | 1.14 |
| 16 | 1.80 | Au 41% | 2.35 | 1.90 | 0.31 | 1.52 |
| 17 | 1.84 | Au 35% | 1.26 | 2.91 | 0.52 | 1.56 |
| 18 | 1.88 | Au 46% | 1.37 | 2.74 | 0.90 | 1.67 |
| 19 | 2.00 | Au 65% | 0.18 | 2.19 | 0.25 | 0.87 |
| 20 | 2.04 | Ag 48% | 1.24 | 1.73 | 0.29 | 1.08 |
| 21 | 2.07 | Ag 37% | 1.28 | 3.45 | 0.86 | 1.86 |
| 22 | 2.18 | Au 40% | 1.60 | 2.42 | 1.07 | 1.70 |
| 23 | 2.22 | Ag 45% | 0.73 | 3.70 | 0.72 | 1.72 |
| 24 | 2.27 | Ag 51% | 1.12 | 2.88 | 0.88 | 1.63 |
| 25 | 2.31 | Ag 49% | 0.98 | 2.75 | 0.84 | 1.52 |
| 26 | 2.34 | Ag 63% | 1.93 | 1.79 | 1.72 | 1.81 |
| 27 | 2.42 | Au 47% | 1.05 | 2.19 | 0.80 | 1.35 |
| 28 | 2.47 | Au 44% | 0.78 | 2.30 | 0.18 | 1.09 |
| 29 | 2.53 | Ag 34% | 0.96 | 2.82 | 1.50 | 1.76 |
| 30 | 2.67 | Ag 35% | 0.94 | 2.03 | 0.65 | 1.21 |
| 31 | 2.81 | Au 31% | 1.82 | 2.62 | 0.86 | 1.77 |
| 32 | 2.92 | O 25% | 2.16 | 2.53 | 1.17 | 1.96 |
| 33 | 3.03 | K 30% | 2.49 | 3.09 | 2.46 | 2.68 |
| 34 | 3.07 | O 39% | 2.46 | 2.23 | 1.33 | 2.01 |
| 35 | 3.12 | K 37% | 0.82 | 3.08 | 1.21 | 1.70 |
| 36 | 3.23 | K 43% | 3.89 | 3.45 | 2.11 | 3.15 |
| 37 | 3.31 | K 68% | 1.26 | 2.55 | 1.78 | 1.86 |
| 38 | 3.38 | O 41% | 1.20 | 1.38 | 1.44 | 1.34 |
| 39 | 3.45 | O 33% | 1.90 | 2.56 | 1.65 | 2.04 |
| 40 | 3.53 | O 34% | 1.39 | 2.78 | 0.63 | 1.60 |
| 41 | 3.67 | K 32% | 2.96 | 2.10 | 0.65 | 1.90 |
| 42 | 3.70 | O 36% | 1.18 | 2.08 | 1.22 | 1.49 |
| 43 | 3.91 | O 32% | 1.06 | 2.29 | 1.26 | 1.54 |
| 44 | 3.98 | O 32% | 2.44 | 2.56 | 0.72 | 1.91 |
| 45 | 4.04 | O 41% | 1.22 | 2.59 | 0.96 | 1.59 |
| 46 | 4.15 | O 46% | 1.69 | 2.67 | 1.11 | 1.82 |
| 47 | 4.27 | O 41% | 1.58 | 2.81 | 0.35 | 1.58 |
| 48 | 4.34 | O 64% | 1.49 | 1.98 | 0.01 | 1.16 |
| 49 | 4.50 | O 50% | 1.13 | 1.09 | 1.59 | 1.27 |
| 50 | 4.55 | O 62% | 0.85 | 1.89 | 0.20 | 0.98 |
| 51 | 4.65 | O 59% | 1.24 | 1.40 | 0.75 | 1.13 |
| 52 | 4.72 | O 52% | 1.08 | 1.57 | 1.48 | 1.38 |
| 53 | 4.81 | O 54% | 1.17 | 1.38 | 0.42 | 0.99 |
| 54 | 4.90 | O 56% | 1.04 | 1.97 | 0.43 | 1.15 |
| 55 | 4.98 | K 38% | 1.75 | 2.32 | 1.76 | 1.94 |
| 56 | 5.11 | O 48% | 1.37 | 1.61 | 1.35 | 1.45 |
| 57 | 5.13 | O 54% | 0.92 | 1.69 | 0.45 | 1.02 |
| 58 | 5.35 | O 62% | 1.09 | 1.53 | 1.03 | 1.22 |
| 59 | 5.36 | O 51% | 1.38 | 0.96 | 0.38 | 0.90 |
| 60 | 5.45 | O 66% | 1.07 | 1.44 | 0.15 | 0.89 |
| 61 | 5.55 | O 51% | 1.11 | 2.33 | 0.93 | 1.46 |
| 62 | 5.61 | O 49% | 0.65 | 1.49 | 0.94 | 1.03 |
| 63 | 5.69 | O 53% | 1.25 | 1.61 | 0.53 | 1.13 |
| 64 | 5.85 | O 65% | 0.81 | 1.95 | 0.54 | 1.10 |
| 65 | 5.94 | O 65% | 1.54 | 1.17 | 0.20 | 0.97 |
| 66 | 6.03 | O 65% | 1.47 | 0.68 | 0.08 | 0.74 |
| 67 | 6.12 | O 72% | 1.04 | 1.19 | −0.03 | 0.74 |
| 68 | 6.23 | O 69% | 0.90 | 1.34 | 0.12 | 0.78 |
| 69 | 6.38 | O 70% | 0.68 | 1.46 | 0.07 | 0.74 |
| 70 | 6.47 | O 80% | 0.13 | 0.99 | 0.37 | 0.50 |
| 71 | 6.57 | O 74% | 0.72 | 0.98 | 0.44 | 0.71 |
| 72 | 6.62 | O 76% | 0.61 | 1.23 | 0.15 | 0.66 |
| 73 | 6.65 | O 68% | 0.49 | 1.10 | 0.24 | 0.61 |
| 74 | 6.80 | O 71% | 0.72 | 0.67 | 0.67 | 0.69 |
| 75 | 6.84 | O 70% | 0.78 | 1.50 | 1.19 | 1.16 |
| 76 | 6.92 | O 71% | 0.99 | 1.41 | 0.61 | 1.00 |
| 77 | 6.99 | O 76% | 1.31 | 0.79 | 0.73 | 0.95 |
| 78 | 7.11 | O 84% | 1.23 | 0.45 | 0.55 | 0.74 |
| 79 | 7.20 | O 73% | 0.81 | 0.92 | 0.50 | 0.74 |
| 80 | 7.31 | O 75% | 1.26 | 1.31 | 0.67 | 1.08 |
| 81 | 7.33 | O 79% | 0.79 | 1.40 | 0.50 | 0.90 |
| 82 | 7.37 | O 82% | 0.75 | 0.74 | 0.09 | 0.53 |
| 83 | 7.45 | O 73% | 0.69 | 0.72 | 0.53 | 0.65 |
| 84 | 7.71 | O 82% | 0.41 | 1.02 | 1.41 | 0.95 |
| 85 | 7.86 | O 74% | 0.71 | 1.05 | 0.41 | 0.72 |
| 86 | 8.01 | O 64% | 1.44 | 1.21 | 1.25 | 1.30 |
| 87 | 8.06 | O 79% | 0.48 | 1.53 | 1.19 | 1.07 |
| 88 | 8.17 | O 76% | 0.28 | 0.41 | 1.70 | 0.80 |
| 89 | 8.31 | O 88% | 0.43 | 0.28 | 0.80 | 0.50 |
| 90 | 8.37 | O 85% | 0.71 | 1.09 | 0.32 | 0.71 |
| 91 | 8.57 | O 81% | 0.21 | 0.19 | 0.63 | 0.34 |
| 92 | 8.66 | O 80% | 0.73 | 1.31 | 0.88 | 0.97 |
| 93 | 8.89 | O 81% | 0.43 | 1.30 | 0.60 | 0.78 |
| 94 | 9.07 | O 84% | 0.22 | 0.56 | 0.84 | 0.54 |
| 95 | 9.34 | O 83% | 0.50 | 0.77 | −0.12 | 0.39 |
| 96 | 9.46 | O 68% | 0.46 | 0.38 | 0.61 | 0.48 |
| 97 | 9.62 | O 65% | 0.58 | 0.51 | 0.56 | 0.55 |
| 98 | 9.83 | O 75% | 0.42 | 0.55 | 0.68 | 0.55 |
| 99 | 9.93 | O 73% | 0.40 | 0.53 | 0.06 | 0.33 |
| 100 | 10.04 | O 75% | 0.40 | 0.61 | 0.44 | 0.48 |
| 101 | 10.25 | O 80% | 0.89 | 0.59 | −0.16 | 0.44 |
| 102 | 10.39 | O 87% | 0.44 | 0.80 | 0.38 | 0.54 |
| 103 | 10.57 | O 88% | 0.45 | 0.52 | 0.47 | 0.48 |
| 104 | 10.62 | O 84% | 0.29 | 0.24 | −0.12 | 0.14 |
| 105 | 10.74 | O 79% | 0.29 | 0.19 | 0.10 | 0.19 |
| 106 | 10.96 | O 77% | 0.47 | 0.59 | 0.47 | 0.51 |
| 107 | 11.11 | O 80% | 0.64 | 0.71 | 0.92 | 0.76 |
| 108 | 11.18 | O 89% | 0.38 | 0.78 | 0.25 | 0.47 |
| 109 | 11.26 | O 81% | 0.40 | 0.63 | 0.40 | 0.48 |
| 110 | 11.45 | O 87% | 0.30 | 0.54 | 0.20 | 0.35 |
| 111 | 11.53 | O 82% | 0.27 | 0.61 | 0.75 | 0.55 |
| 112 | 11.60 | O 83% | 0.50 | 0.87 | 0.89 | 0.75 |
| 113 | 11.73 | O 52% | 0.46 | 0.64 | 1.23 | 0.78 |
| 114 | 11.82 | O 68% | 0.38 | 0.82 | 1.15 | 0.78 |
| 115 | 11.85 | O 71% | 0.29 | 0.77 | 0.99 | 0.68 |
| 116 | 12.06 | O 65% | 0.55 | 0.26 | 1.38 | 0.73 |
| 117 | 12.16 | O 71% | 0.35 | 0.73 | 0.67 | 0.58 |
| 118 | 12.24 | O 72% | 0.35 | 0.56 | 0.92 | 0.61 |
| 119 | 12.29 | O 80% | 0.30 | 0.36 | 0.42 | 0.36 |
| 120 | 12.40 | O 74% | 0.22 | 0.33 | 0.18 | 0.25 |
| 121 | 12.42 | O 63% | 0.41 | 0.73 | 1.09 | 0.74 |
| 122 | 12.61 | O 60% | 0.26 | 0.40 | 0.67 | 0.44 |
| 123 | 12.64 | V 52% | 0.39 | 0.20 | 0.53 | 0.37 |
| 124 | 12.71 | O 59% | 0.30 | 0.24 | 0.32 | 0.29 |
| 125 | 12.79 | O 63% | 0.38 | 0.67 | 1.01 | 0.69 |
| 126 | 12.98 | O 60% | 0.35 | 0.62 | 0.96 | 0.65 |
| 127 | 13.11 | O 74% | 0.36 | 0.70 | 0.74 | 0.60 |
| 128 | 13.22 | O 64% | 0.30 | 0.46 | 0.89 | 0.55 |
| 129 | 13.29 | O 70% | 0.41 | 0.53 | 0.79 | 0.57 |
| 130 | 13.39 | O 72% | 0.37 | 0.48 | 0.15 | 0.33 |
| 131 | 13.59 | O 83% | 0.42 | 0.49 | 0.71 | 0.54 |
| 132 | 13.66 | O 83% | 0.59 | 0.52 | 0.67 | 0.60 |
| 133 | 13.80 | O 81% | 0.63 | 0.78 | 0.79 | 0.73 |
| 134 | 13.89 | O 82% | 0.46 | 0.77 | 1.09 | 0.77 |
| 135 | 14.11 | O 66% | 0.46 | 0.21 | 0.23 | 0.30 |
| 136 | 14.14 | O 70% | 0.55 | 0.71 | 0.91 | 0.72 |
| 137 | 14.32 | O 83% | 0.56 | 0.55 | 0.56 | 0.56 |
| 138 | 14.45 | O 72% | 0.65 | 0.75 | 1.01 | 0.80 |
| 139 | 14.46 | O 77% | 0.41 | 0.40 | 0.35 | 0.39 |
| 140 | 14.68 | O 83% | 0.37 | 0.47 | 1.10 | 0.65 |
| 141 | 14.91 | O 89% | 0.78 | 1.02 | 2.59 | 1.46 |
| 142 | 15.12 | O 87% | 0.62 | 0.74 | 1.07 | 0.81 |
| 143 | 15.46 | O 87% | 0.69 | 0.75 | 1.75 | 1.06 |
| 144 | 15.54 | O 83% | 0.61 | 0.57 | 1.08 | 0.75 |
| 145 | 16.02 | O 90% | 0.52 | 0.50 | 1.64 | 0.89 |
| 146 | 16.43 | O 88% | 0.29 | 0.17 | 0.57 | 0.34 |
| 147 | 18.41 | O 90% | 1.17 | 0.70 | 1.51 | 1.13 |
| 148 | 19.77 | O 85% | 0.60 | 0.27 | 1.88 | 0.92 |
| 149 | 20.16 | O 94% | 0.77 | 0.52 | 2.39 | 1.23 |
| 150 | 20.60 | O 85% | 0.55 | 0.37 | 1.81 | 0.91 |
| 151 | 21.11 | O 87% | 0.50 | 0.60 | 1.90 | 1.00 |
| 152 | 21.42 | O 89% | 0.58 | 0.48 | 1.72 | 0.93 |
| 153 | 21.59 | O 86% | 0.37 | 0.23 | 1.49 | 0.70 |
| 154 | 21.69 | O 92% | 0.63 | 0.80 | 2.07 | 1.17 |
| 155 | 22.13 | O 86% | 0.64 | 0.62 | 1.77 | 1.01 |
| 156 | 22.57 | O 87% | 0.41 | 0.39 | 1.43 | 0.74 |
| 157 | 22.72 | O 87% | 0.42 | 0.37 | 1.38 | 0.73 |
| 158 | 23.19 | O 89% | 0.33 | 0.55 | 1.61 | 0.83 |
| 159 | 23.53 | O 84% | 0.38 | 0.31 | 1.12 | 0.60 |
| 160 | 23.90 | O 84% | 0.26 | 0.13 | 0.82 | 0.40 |
| 161 | 24.12 | O 83% | 0.33 | 0.21 | 0.83 | 0.46 |
| 162 | 24.38 | O 81% | 0.24 | 0.35 | 0.73 | 0.44 |
| 163 | 24.56 | O 82% | 0.28 | 0.26 | 0.75 | 0.43 |
| 164 | 24.77 | O 81% | 0.20 | 0.20 | 0.69 | 0.36 |
| 165 | 25.26 | O 78% | 0.21 | −0.24 | 0.71 | 0.23 |
| 166 | 25.67 | O 75% | 0.16 | 0.05 | 0.63 | 0.28 |
| 167 | 26.19 | O 72% | 0.09 | 0.16 | 0.49 | 0.25 |
| 168 | 26.40 | O 77% | 0.23 | 0.42 | 0.32 | 0.32 |
| 169 | 26.74 | O 81% | 0.09 | 0.29 | 0.23 | 0.20 |
| 170 | 26.83 | O 82% | 0.12 | 0.18 | 0.24 | 0.18 |
| 171 | 26.98 | O 79% | 0.09 | 0.28 | 0.37 | 0.25 |
| 172 | 27.17 | O 78% | −0.02 | 0.32 | 0.23 | 0.18 |
| 173 | 27.25 | O 79% | 0.09 | 0.54 | 0.16 | 0.26 |
| 174 | 27.54 | O 79% | −0.07 | 0.23 | 0.27 | 0.14 |
| 175 | 27.66 | O 79% | −0.08 | 0.07 | 0.25 | 0.08 |
| 176 | 27.82 | O 78% | −0.13 | −0.06 | 0.23 | 0.01 |
| 177 | 27.94 | O 79% | −0.06 | 0.04 | 0.27 | 0.08 |
| 178 | 28.06 | O 78% | −0.01 | 0.09 | 0.25 | 0.11 |
| 179 | 28.27 | O 76% | −0.02 | −0.07 | 0.32 | 0.08 |
| 180 | 28.68 | O 76% | 0.03 | 0.17 | 0.19 | 0.13 |

Over the whole mesh, with the branches numbered by frequency at each wave vector:

| Branch | Range (THz) | Mean γ | Its standard deviation | Heat capacity at 300 K (k) | Mostly |
| --- | --- | --- | --- | --- | --- |
| 1 | 0.17 to 0.72 | 3.39 | 0.76 | 0.999 | Tl 71% |
| 2 | 0.24 to 0.88 | 3.61 | 0.97 | 0.999 | Tl 60% |
| 3 | 0.52 to 1.00 | 3.24 | 0.78 | 0.998 | Tl 55% |
| 4 | 0.69 to 1.04 | 3.37 | 0.77 | 0.998 | Tl 60% |
| 5 | 0.92 to 1.11 | 2.57 | 0.95 | 0.998 | Tl 46% |
| 6 | 0.98 to 1.18 | 1.73 | 0.69 | 0.997 | Tl 37% |
| 7 | 1.06 to 1.25 | 1.89 | 0.91 | 0.997 | Tl 36% |
| 8 | 1.15 to 1.30 | 1.37 | 0.66 | 0.997 | Au 40% |
| 9 | 1.24 to 1.38 | 1.57 | 0.63 | 0.996 | Au 41% |
| 10 | 1.34 to 1.42 | 1.91 | 0.45 | 0.996 | Au 33% |
| 11 | 1.39 to 1.46 | 1.96 | 0.35 | 0.996 | Tl 33% |
| 12 | 1.44 to 1.59 | 1.79 | 0.25 | 0.995 | Au 32% |
| 13 | 1.53 to 1.63 | 1.74 | 0.31 | 0.995 | Ag 36% |
| 14 | 1.60 to 1.73 | 1.66 | 0.30 | 0.994 | Ag 34% |
| 15 | 1.68 to 1.78 | 1.67 | 0.29 | 0.994 | Au 39% |
| 16 | 1.72 to 1.84 | 1.61 | 0.29 | 0.993 | Au 45% |
| 17 | 1.80 to 1.89 | 1.65 | 0.24 | 0.993 | Au 42% |
| 18 | 1.85 to 1.95 | 1.56 | 0.27 | 0.992 | Au 39% |
| 19 | 1.89 to 2.00 | 1.62 | 0.28 | 0.992 | Ag 35% |
| 20 | 1.96 to 2.09 | 1.68 | 0.31 | 0.991 | Ag 36% |
| 21 | 2.02 to 2.15 | 1.67 | 0.32 | 0.991 | Ag 36% |
| 22 | 2.10 to 2.20 | 1.58 | 0.28 | 0.990 | Ag 39% |
| 23 | 2.15 to 2.25 | 1.63 | 0.25 | 0.990 | Ag 46% |
| 24 | 2.21 to 2.29 | 1.50 | 0.23 | 0.989 | Ag 51% |
| 25 | 2.27 to 2.37 | 1.49 | 0.24 | 0.989 | Ag 51% |
| 26 | 2.30 to 2.43 | 1.72 | 0.27 | 0.988 | Ag 47% |
| 27 | 2.37 to 2.57 | 1.47 | 0.25 | 0.987 | Ag 37% |
| 28 | 2.45 to 2.64 | 1.50 | 0.22 | 0.986 | Ag 30% |
| 29 | 2.55 to 2.72 | 1.53 | 0.19 | 0.985 | Au 29% |
| 30 | 2.64 to 2.80 | 1.50 | 0.19 | 0.984 | Ag 32% |
| 31 | 2.73 to 2.91 | 1.52 | 0.28 | 0.983 | Ag 27% |
| 32 | 2.81 to 2.99 | 1.72 | 0.33 | 0.982 | K 27% |
| 33 | 2.88 to 3.06 | 1.82 | 0.34 | 0.981 | K 38% |
| 34 | 2.98 to 3.15 | 1.90 | 0.30 | 0.980 | K 36% |
| 35 | 3.10 to 3.26 | 1.94 | 0.28 | 0.979 | K 30% |
| 36 | 3.19 to 3.35 | 2.03 | 0.33 | 0.977 | O 31% |
| 37 | 3.27 to 3.43 | 1.85 | 0.31 | 0.976 | O 35% |
| 38 | 3.37 to 3.55 | 1.80 | 0.30 | 0.975 | O 36% |
| 39 | 3.46 to 3.62 | 1.73 | 0.28 | 0.974 | O 36% |
| 40 | 3.52 to 3.71 | 1.72 | 0.21 | 0.972 | O 38% |
| 41 | 3.65 to 3.80 | 1.70 | 0.24 | 0.971 | O 37% |
| 42 | 3.69 to 3.84 | 1.65 | 0.23 | 0.970 | O 37% |
| 43 | 3.80 to 3.96 | 1.61 | 0.26 | 0.969 | O 38% |
| 44 | 3.86 to 4.02 | 1.52 | 0.27 | 0.968 | O 38% |
| 45 | 3.95 to 4.10 | 1.70 | 0.26 | 0.966 | O 43% |
| 46 | 4.03 to 4.20 | 1.53 | 0.18 | 0.964 | O 46% |
| 47 | 4.17 to 4.29 | 1.69 | 0.25 | 0.963 | O 45% |
| 48 | 4.27 to 4.41 | 1.77 | 0.22 | 0.961 | O 47% |
| 49 | 4.33 to 4.52 | 1.56 | 0.18 | 0.959 | O 51% |
| 50 | 4.46 to 4.65 | 1.32 | 0.16 | 0.957 | O 51% |
| 51 | 4.59 to 4.76 | 1.22 | 0.16 | 0.955 | O 53% |
| 52 | 4.67 to 4.90 | 1.32 | 0.17 | 0.953 | O 49% |
| 53 | 4.75 to 4.98 | 1.28 | 0.14 | 0.951 | O 52% |
| 54 | 4.82 to 5.05 | 1.29 | 0.14 | 0.950 | O 52% |
| 55 | 4.87 to 5.14 | 1.30 | 0.21 | 0.948 | O 53% |
| 56 | 5.00 to 5.24 | 1.22 | 0.21 | 0.946 | O 55% |
| 57 | 5.13 to 5.32 | 1.15 | 0.18 | 0.944 | O 55% |
| 58 | 5.20 to 5.39 | 1.07 | 0.20 | 0.942 | O 57% |
| 59 | 5.29 to 5.47 | 0.99 | 0.14 | 0.940 | O 58% |
| 60 | 5.39 to 5.65 | 1.05 | 0.16 | 0.938 | O 60% |
| 61 | 5.47 to 5.71 | 1.00 | 0.16 | 0.936 | O 63% |
| 62 | 5.58 to 5.82 | 0.97 | 0.10 | 0.934 | O 62% |
| 63 | 5.68 to 5.90 | 0.98 | 0.16 | 0.932 | O 61% |
| 64 | 5.76 to 5.96 | 0.91 | 0.15 | 0.930 | O 63% |
| 65 | 5.85 to 6.05 | 0.86 | 0.14 | 0.928 | O 65% |
| 66 | 5.94 to 6.12 | 0.77 | 0.16 | 0.925 | O 67% |
| 67 | 6.09 to 6.21 | 0.83 | 0.16 | 0.923 | O 67% |
| 68 | 6.17 to 6.32 | 0.83 | 0.11 | 0.921 | O 66% |
| 69 | 6.28 to 6.40 | 0.81 | 0.11 | 0.919 | O 69% |
| 70 | 6.37 to 6.54 | 0.78 | 0.11 | 0.916 | O 68% |
| 71 | 6.50 to 6.62 | 0.71 | 0.12 | 0.913 | O 70% |
| 72 | 6.58 to 6.69 | 0.69 | 0.12 | 0.911 | O 71% |
| 73 | 6.63 to 6.77 | 0.71 | 0.09 | 0.909 | O 71% |
| 74 | 6.71 to 6.84 | 0.79 | 0.10 | 0.907 | O 71% |
| 75 | 6.83 to 6.95 | 0.92 | 0.12 | 0.905 | O 72% |
| 76 | 6.91 to 7.05 | 0.94 | 0.08 | 0.902 | O 71% |
| 77 | 6.97 to 7.17 | 0.88 | 0.09 | 0.900 | O 75% |
| 78 | 7.09 to 7.22 | 0.88 | 0.08 | 0.898 | O 75% |
| 79 | 7.18 to 7.31 | 0.81 | 0.14 | 0.895 | O 78% |
| 80 | 7.26 to 7.35 | 0.85 | 0.13 | 0.893 | O 79% |
| 81 | 7.33 to 7.45 | 0.93 | 0.13 | 0.891 | O 78% |
| 82 | 7.38 to 7.55 | 0.95 | 0.12 | 0.889 | O 78% |
| 83 | 7.47 to 7.67 | 0.85 | 0.11 | 0.885 | O 81% |
| 84 | 7.63 to 7.80 | 0.72 | 0.12 | 0.882 | O 80% |
| 85 | 7.76 to 8.00 | 0.82 | 0.11 | 0.877 | O 75% |
| 86 | 7.95 to 8.06 | 1.12 | 0.12 | 0.874 | O 70% |
| 87 | 8.03 to 8.24 | 1.06 | 0.09 | 0.871 | O 75% |
| 88 | 8.16 to 8.37 | 0.78 | 0.07 | 0.867 | O 77% |
| 89 | 8.25 to 8.57 | 0.52 | 0.14 | 0.862 | O 83% |
| 90 | 8.36 to 8.70 | 0.68 | 0.17 | 0.857 | O 76% |
| 91 | 8.55 to 8.91 | 0.66 | 0.16 | 0.852 | O 74% |
| 92 | 8.67 to 9.07 | 0.80 | 0.10 | 0.848 | O 74% |
| 93 | 8.74 to 9.16 | 0.72 | 0.10 | 0.844 | O 74% |
| 94 | 9.04 to 9.31 | 0.63 | 0.11 | 0.838 | O 74% |
| 95 | 9.31 to 9.55 | 0.49 | 0.08 | 0.831 | O 76% |
| 96 | 9.40 to 9.65 | 0.40 | 0.07 | 0.827 | O 68% |
| 97 | 9.58 to 9.80 | 0.50 | 0.08 | 0.822 | O 71% |
| 98 | 9.72 to 9.88 | 0.49 | 0.10 | 0.818 | O 67% |
| 99 | 9.77 to 10.00 | 0.52 | 0.12 | 0.814 | O 70% |
| 100 | 9.91 to 10.14 | 0.53 | 0.10 | 0.810 | O 73% |
| 101 | 10.04 to 10.33 | 0.47 | 0.08 | 0.805 | O 74% |
| 102 | 10.20 to 10.41 | 0.50 | 0.06 | 0.801 | O 75% |
| 103 | 10.29 to 10.57 | 0.44 | 0.14 | 0.796 | O 77% |
| 104 | 10.43 to 10.64 | 0.41 | 0.12 | 0.793 | O 78% |
| 105 | 10.53 to 10.74 | 0.25 | 0.08 | 0.789 | O 80% |
| 106 | 10.61 to 10.96 | 0.47 | 0.14 | 0.785 | O 74% |
| 107 | 10.68 to 11.11 | 0.59 | 0.21 | 0.781 | O 75% |
| 108 | 10.86 to 11.21 | 0.56 | 0.12 | 0.776 | O 80% |
| 109 | 11.04 to 11.29 | 0.47 | 0.12 | 0.771 | O 82% |
| 110 | 11.14 to 11.45 | 0.47 | 0.07 | 0.767 | O 80% |
| 111 | 11.22 to 11.53 | 0.52 | 0.10 | 0.764 | O 78% |
| 112 | 11.41 to 11.63 | 0.53 | 0.15 | 0.760 | O 79% |
| 113 | 11.47 to 11.72 | 0.55 | 0.09 | 0.757 | O 72% |
| 114 | 11.63 to 11.83 | 0.56 | 0.11 | 0.753 | O 80% |
| 115 | 11.68 to 11.91 | 0.50 | 0.14 | 0.750 | O 76% |
| 116 | 11.81 to 12.10 | 0.57 | 0.13 | 0.744 | O 77% |
| 117 | 11.93 to 12.18 | 0.49 | 0.10 | 0.741 | O 77% |
| 118 | 12.02 to 12.23 | 0.49 | 0.10 | 0.738 | O 75% |
| 119 | 12.06 to 12.29 | 0.46 | 0.08 | 0.736 | O 78% |
| 120 | 12.20 to 12.43 | 0.38 | 0.07 | 0.732 | O 77% |
| 121 | 12.36 to 12.54 | 0.35 | 0.07 | 0.727 | O 81% |
| 122 | 12.46 to 12.62 | 0.46 | 0.06 | 0.723 | O 78% |
| 123 | 12.62 to 12.78 | 0.47 | 0.06 | 0.716 | O 77% |
| 124 | 12.77 to 12.95 | 0.47 | 0.05 | 0.711 | O 73% |
| 125 | 12.84 to 13.09 | 0.58 | 0.08 | 0.707 | O 74% |
| 126 | 12.98 to 13.15 | 0.54 | 0.07 | 0.703 | O 71% |
| 127 | 13.07 to 13.24 | 0.54 | 0.07 | 0.700 | O 73% |
| 128 | 13.16 to 13.37 | 0.63 | 0.09 | 0.696 | O 68% |
| 129 | 13.25 to 13.50 | 0.60 | 0.08 | 0.692 | O 74% |
| 130 | 13.41 to 13.59 | 0.48 | 0.11 | 0.688 | O 71% |
| 131 | 13.51 to 13.70 | 0.60 | 0.06 | 0.683 | O 71% |
| 132 | 13.69 to 13.84 | 0.52 | 0.10 | 0.678 | O 80% |
| 133 | 13.79 to 13.97 | 0.53 | 0.14 | 0.674 | O 81% |
| 134 | 13.89 to 14.08 | 0.61 | 0.11 | 0.670 | O 73% |
| 135 | 14.07 to 14.29 | 0.63 | 0.06 | 0.662 | O 75% |
| 136 | 14.13 to 14.39 | 0.66 | 0.10 | 0.659 | O 64% |
| 137 | 14.28 to 14.51 | 0.52 | 0.07 | 0.655 | O 73% |
| 138 | 14.43 to 14.60 | 0.74 | 0.06 | 0.651 | O 67% |
| 139 | 14.48 to 14.68 | 0.51 | 0.09 | 0.647 | O 71% |
| 140 | 14.65 to 14.78 | 0.48 | 0.13 | 0.643 | O 75% |
| 141 | 14.95 to 15.27 | 0.88 | 0.43 | 0.628 | O 80% |
| 142 | 15.19 to 15.41 | 0.72 | 0.23 | 0.621 | O 84% |
| 143 | 15.46 to 15.90 | 0.62 | 0.21 | 0.606 | O 89% |
| 144 | 15.61 to 16.28 | 0.79 | 0.36 | 0.593 | O 87% |
| 145 | 16.07 to 17.61 | 1.19 | 0.31 | 0.570 | O 88% |
| 146 | 16.42 to 18.33 | 1.04 | 0.46 | 0.546 | O 87% |
| 147 | 18.39 to 19.53 | 1.20 | 0.10 | 0.501 | O 87% |
| 148 | 18.94 to 20.28 | 1.09 | 0.10 | 0.468 | O 84% |
| 149 | 19.99 to 20.67 | 1.01 | 0.12 | 0.444 | O 88% |
| 150 | 20.49 to 21.00 | 0.96 | 0.09 | 0.432 | O 87% |
| 151 | 20.85 to 21.44 | 0.98 | 0.09 | 0.418 | O 87% |
| 152 | 21.28 to 21.63 | 0.85 | 0.08 | 0.406 | O 88% |
| 153 | 21.54 to 21.91 | 0.85 | 0.08 | 0.400 | O 88% |
| 154 | 21.69 to 22.13 | 1.03 | 0.10 | 0.395 | O 90% |
| 155 | 21.91 to 22.44 | 1.06 | 0.07 | 0.386 | O 89% |
| 156 | 22.34 to 22.80 | 0.98 | 0.12 | 0.372 | O 89% |
| 157 | 22.67 to 23.20 | 0.75 | 0.13 | 0.361 | O 88% |
| 158 | 23.08 to 23.35 | 0.68 | 0.12 | 0.353 | O 88% |
| 159 | 23.45 to 23.65 | 0.60 | 0.06 | 0.344 | O 85% |
| 160 | 23.71 to 23.95 | 0.44 | 0.06 | 0.336 | O 85% |
| 161 | 23.93 to 24.16 | 0.44 | 0.03 | 0.331 | O 81% |
| 162 | 24.35 to 24.53 | 0.40 | 0.06 | 0.319 | O 82% |
| 163 | 24.54 to 24.81 | 0.43 | 0.05 | 0.313 | O 82% |
| 164 | 24.75 to 25.07 | 0.37 | 0.04 | 0.307 | O 80% |
| 165 | 25.23 to 25.50 | 0.22 | 0.01 | 0.294 | O 76% |
| 166 | 25.68 to 26.03 | 0.26 | 0.01 | 0.284 | O 75% |
| 167 | 26.14 to 26.45 | 0.28 | 0.02 | 0.273 | O 73% |
| 168 | 26.42 to 26.75 | 0.28 | 0.04 | 0.265 | O 77% |
| 169 | 26.74 to 26.84 | 0.15 | 0.04 | 0.260 | O 80% |
| 170 | 26.81 to 26.93 | 0.21 | 0.04 | 0.258 | O 82% |
| 171 | 26.97 to 27.05 | 0.25 | 0.02 | 0.255 | O 80% |
| 172 | 27.07 to 27.33 | 0.23 | 0.03 | 0.251 | O 79% |
| 173 | 27.23 to 27.50 | 0.17 | 0.04 | 0.247 | O 78% |
| 174 | 27.47 to 27.67 | 0.13 | 0.04 | 0.242 | O 78% |
| 175 | 27.67 to 27.85 | 0.06 | 0.02 | 0.238 | O 78% |
| 176 | 27.78 to 27.99 | 0.12 | 0.04 | 0.236 | O 78% |
| 177 | 27.91 to 28.13 | 0.11 | 0.03 | 0.232 | O 78% |
| 178 | 28.07 to 28.32 | 0.12 | 0.03 | 0.229 | O 77% |
| 179 | 28.19 to 28.53 | 0.10 | 0.03 | 0.225 | O 76% |
| 180 | 28.51 to 28.89 | 0.07 | 0.03 | 0.219 | O 75% |

#### Expansion to first order

Warming at a fixed cell builds up a thermal pressure, positive in compression, whose slope with temperature is Σ c·γᵢ/V over the modes, where c is a mode's heat capacity. Letting the cell yield turns that into α = S·Σ c·γ/V. At 300 K, Cv = 2.2921 k per atom and V = 13.630 Å³ per atom, so Cv/V = 2.3217 MPa/K.

| Direction | γ, weighted by heat capacity | Thermal pressure's slope (MPa/K) | α (10⁻⁶/K) |
| --- | --- | --- | --- |
| xx | 1.094 | 2.539 | 21.21 |
| yy | 1.388 | 3.222 | 29.10 |
| zz | 0.860 | 1.996 | −2.92 |
| yz | 0.200 | 0.465 | 24.67 |
| xz | 0.084 | 0.195 | −4.70 |
| xy | −0.082 | −0.190 | −23.88 |

The first three add up to a volume coefficient of 47.4×10⁻⁶/K, and the shears are engineering strains. The tensor's principal values are −7.2, 13.9, 40.8×10⁻⁶/K. Zero-point motion alone swells the static cell by 0.64% in volume. The heat capacity at constant pressure adds T·V·α·C·α, which is 0.0465 k per atom at 300 K.

| T (K) | γ = αBV/Cv | α along a (10⁻⁶/K) | along b | along c | α volume | Volume over the static one (%) | Cp (J/(K mol of atoms)) |
| --- | --- | --- | --- | --- | --- | --- | --- |
| 30 | 2.605 | 8.34 | 7.16 | −1.84 | 13.93 | 0.662 | 2.678 |
| 40 | 2.426 | 10.28 | 10.64 | −2.84 | 18.63 | 0.678 | 3.850 |
| 50 | 2.288 | 11.87 | 13.61 | −3.75 | 22.59 | 0.699 | 4.953 |
| 75 | 2.016 | 14.84 | 19.15 | −5.49 | 29.93 | 0.765 | 7.467 |
| 100 | 1.813 | 16.78 | 22.73 | −6.53 | 34.81 | 0.847 | 9.679 |
| 125 | 1.662 | 18.10 | 25.10 | −7.07 | 38.20 | 0.938 | 11.604 |
| 150 | 1.551 | 19.02 | 26.70 | −7.28 | 40.67 | 1.037 | 13.262 |
| 200 | 1.402 | 20.18 | 28.56 | −7.18 | 43.97 | 1.249 | 15.919 |
| 250 | 1.307 | 20.83 | 29.50 | −6.78 | 46.03 | 1.474 | 17.917 |
| 300 | 1.244 | 21.21 | 30.02 | −6.33 | 47.39 | 1.708 | 19.444 |
| 350 | 1.199 | 21.45 | 30.33 | −5.93 | 48.33 | 1.948 | 20.623 |
| 400 | 1.167 | 21.61 | 30.53 | −5.59 | 49.01 | 2.191 | 21.546 |
| 450 | 1.143 | 21.71 | 30.66 | −5.32 | 49.50 | 2.437 | 22.278 |
| 500 | 1.125 | 21.78 | 30.76 | −5.09 | 49.88 | 2.686 | 22.868 |
| 600 | 1.100 | 21.88 | 30.88 | −4.76 | 50.40 | 3.188 | 23.757 |
| 700 | 1.085 | 21.93 | 30.95 | −4.54 | 50.73 | 3.693 | 24.393 |

Under 30 K the mesh is too coarse for the few modes that count. By 800 K the strain from warming has passed 1.7% in the mean or 3% in one direction, and a theory of first order gives no value.

#### The quasi-harmonic approximation over volume

At each of these volumes the cell's shape and the atoms were relaxed in the static potential, and the phonons were calculated again. Energies are in meV per atom, the static one being measured from the static minimum.

| Change (%) | Volume (Å³/atom) | Static energy | Static pressure (GPa) | Lowest mode (THz) | Mean (THz) | Phonons' free energy at 0 K | 300 K | 600 K | 900 K | In the fit |
| --- | --- | --- | --- | --- | --- | --- | --- | --- | --- | --- |
| −3.5 | 13.153 | 3.56 | 2.516 | 0.18 | 10.819 | 67.12 | 30.60 | −66.43 | −199.99 | yes |
| −2.0 | 13.358 | 1.11 | 1.345 | 0.17 | 10.725 | 66.53 | 29.25 | −68.90 | −203.63 | yes |
| −1.0 | 13.494 | 0.27 | 0.643 | 0.16 | 10.666 | 66.17 | 28.37 | −70.53 | −206.03 | yes |
| 0.0 | 13.630 | 0.00 | 0.000 | 0.16 | 10.608 | 65.81 | 27.44 | −72.26 | −208.58 | yes |
| 1.0 | 13.767 | 0.25 | −0.581 | 0.16 | 10.561 | 65.52 | 26.65 | −73.73 | −210.76 | yes |
| 2.0 | 13.903 | 0.98 | −1.117 | 0.15 | 10.512 | 65.21 | 25.81 | −75.31 | −213.09 | yes |
| 3.5 | 14.107 | 2.85 | −1.791 | 0.14 | 10.445 | 64.80 | 24.51 | −77.79 | −216.78 | yes |
| 5.0 | 14.312 | 5.50 | −2.340 | 0.10 | 10.389 | 64.45 | 23.44 | −79.82 | −219.80 | yes |
| 7.0 | 14.585 | 9.93 | −2.824 | 0.07i | 10.341 | 64.15 | 22.39 | −81.87 | −222.85 | no |
| 9.5 | 14.925 | 16.13 | −2.813 | 0.31i | 10.329 | 64.08 | 21.21 | −84.29 | −226.47 | no |

Modes that are imaginary or under 0.1 THz are left out of the sums, and take their entropy with them. So the fit uses the longest run of volumes round the static one in which a real lowest mode keeps a third of its frequency, the share that is left out changes by under 0.05%, the cell relaxed, and the results lie on smooth curves.

The static energy is fitted by a third-order Birch–Murnaghan curve, which gives the calculated pressures within 0.04 GPa, and the phonons' free energy by a parabola, which misses it at 300 K by at most 0.068 meV per atom. Their sum F is least at the equilibrium volume. There B = V·∂²F/∂V², α = (∂s/∂V)/B with s the entropy, and Cp = Cv + T·V·B·α².

| T (K) | Volume (Å³/atom) | B (GPa) | α volume (10⁻⁶/K) | The same to first order | Cp (J/(K mol of atoms)) |
| --- | --- | --- | --- | --- | --- |
| 0 | 13.7155 | 60.1 | 0.0 | 0.0 | 0.000 |
| 50 | 13.7231 | 59.6 | 22.7 | 22.6 | 5.005 |
| 75 | 13.7321 | 59.2 | 30.1 | 29.9 | 7.518 |
| 100 | 13.7433 | 58.7 | 35.1 | 34.8 | 9.724 |
| 125 | 13.7561 | 58.2 | 38.8 | 38.2 | 11.643 |
| 150 | 13.7700 | 57.6 | 41.7 | 40.7 | 13.296 |
| 200 | 13.8001 | 56.5 | 45.8 | 44.0 | 15.945 |
| 250 | 13.8328 | 55.3 | 48.8 | 46.0 | 17.939 |
| 300 | 13.8676 | 54.1 | 51.1 | 47.4 | 19.464 |
| 350 | 13.9038 | 52.9 | 53.0 | 48.3 | 20.645 |
| 400 | 13.9412 | 51.8 | 54.8 | 49.0 | 21.571 |
| 450 | 13.9800 | 50.6 | 56.3 | 49.5 | 22.310 |
| 500 | 14.0200 | 49.4 | 57.9 | 49.9 | 22.911 |
| 600 | 14.1034 | 47.0 | 60.8 | 50.4 | 23.829 |
| 700 | 14.1917 | 44.6 | 63.8 | 50.7 | 24.511 |
| 800 | 14.2847 | 42.2 | 67.0 | none | 25.059 |

By 900 K the least free energy has left the volumes in the fit, and no value is given.

#### Error bars

The first-order calculation was repeated with a supercell of 1320 atoms, a mesh of 6×4×4 and strains of ±1.0%. Its lowest mode is 1.02i THz. At 300 K the two runs give the following.

| Run | α along a (10⁻⁶/K) | along b | along c | α volume | γ = αBV/Cv | Static B (GPa) | Cp (J/(K mol of atoms)) | Entropy (J/(K mol of atoms)) |
| --- | --- | --- | --- | --- | --- | --- | --- | --- |
| Main | 21.21 | 30.02 | −6.33 | 47.39 | 1.24 | 60.93 | 19.44 | 24.09 |
| Repeated | 20.77 | 26.04 | −7.46 | 46.49 | 1.22 | 61.12 | 19.43 | 24.06 |

The fit over volume was repeated without an outer volume.

| Fit | B (GPa) | α volume (10⁻⁶/K) |
| --- | --- | --- |
| All volumes | 54.12 | 51.10 |
| Without the smallest | 54.50 | 50.82 |
| Without the largest | 53.77 | 52.85 |

The potential was tested against r²SCAN+rVV10 in a cell of 60 atoms of ordering F2-2, at rest and with every atom moved at random by about 0.06 Å along each axis, one way and then the opposite way. The part of the forces that changes sign is harmonic, and the part that keeps its sign is anharmonic.

| Part | DFT's rms force (eV/Å) | The potential's over DFT's, by least squares | Rms miss |
| --- | --- | --- | --- |
| Harmonic | 1.2464 | 1.01 | 4% |
| Anharmonic | 0.2509 | 1.01 | 6% |

Scaling each set of constants to match DFT gives a further row. The expansion goes as the cubic constants over the square of the harmonic ones, γ as their plain ratio, B as the harmonic ones, and the entropy as −1.5R times their logarithm.

| Value | Source | Arithmetic | Change |
| --- | --- | --- | --- |
| Volume expansion, first order (10⁻⁶/K) | supercell, mesh and strain | 46.49 − 47.39 | −0.90 |
| Volume expansion, first order (10⁻⁶/K) | the two theories | 51.10 − 47.39 | 3.71 |
| Volume expansion, first order (10⁻⁶/K) | the potential against DFT | 47.39 × (1.01²/1.01 − 1) | 0.47 |
| Volume expansion, quasi-harmonic over volume (10⁻⁶/K) | the two theories | 47.39 − 51.10 | −3.71 |
| Volume expansion, quasi-harmonic over volume (10⁻⁶/K) | the fit's range | 52.85 − 51.10 | 1.75 |
| Volume expansion, quasi-harmonic over volume (10⁻⁶/K) | the potential against DFT | 51.10 × (1.01²/1.01 − 1) | 0.51 |
| Grüneisen parameter, αBV/Cv | supercell, mesh and strain | 1.22 − 1.24 | −0.02 |
| Grüneisen parameter, αBV/Cv | the two theories | 3.71 × 0.0262, which is BV/Cv in 10⁶ K | 0.10 |
| Grüneisen parameter, αBV/Cv | the potential against DFT | 1.24 × (1.01/1.01 − 1) | 0.00 |
| Cp (J/(K mol of atoms)) | supercell, mesh and strain | 19.43 − 19.44 | −0.01 |
| Cp (J/(K mol of atoms)) | the expansion's bar | 2 × 3.85/61.84 × 0.39, which is Cp − Cv; 61.84 is the sum of the principal expansions without their signs | 0.05 |
| Vibrational entropy (J/(K mol of atoms)) | supercell, mesh and strain | 24.06 − 24.09 | −0.03 |
| Vibrational entropy (J/(K mol of atoms)) | the potential against DFT | 1.5R × ln 1.01 | 0.12 |
| Static bulk modulus (GPa) | supercell, mesh and strain | 61.12 − 60.93 | 0.19 |
| Static bulk modulus (GPa) | the potential against DFT | 60.93 × (1/1.01 − 1) | −0.60 |
| Bulk modulus, quasi-harmonic over volume (GPa) | the fit's range | 54.50 − 54.12 | 0.38 |
| Bulk modulus, quasi-harmonic over volume (GPa) | the potential against DFT | 54.12 × (1/1.01 − 1) | −0.54 |

A value's bar is the root of the sum of the squares of its changes, and at least one in the last place that is printed.

### The polymorph's values

| At 300 K | Value | Error bar | The bar covers | Spread among orderings |
| --- | --- | --- | --- | --- |
| Volume expansion, first order (10⁻⁶/K) | 45.7 | ±5.2 | supercell, mesh and strain; the two theories; the potential against DFT | 0.4 |
| Volume expansion, quasi-harmonic over volume (10⁻⁶/K) | 50.9 | ±5.3 | the two theories; the fit's range; the potential against DFT | 0.1 |
| Grüneisen parameter, αBV/Cv | 1.27 | ±0.15 | supercell, mesh and strain; the two theories; the potential against DFT | 0.01 |
| Cp (J/(K mol of atoms)) | 19.47 | ±0.07 | supercell, mesh and strain; the expansion's bar | 0.01 |
| Vibrational entropy (J/(K mol of atoms)) | 24.02 | ±0.12 | supercell, mesh and strain; the potential against DFT | 0.02 |
| Static bulk modulus (GPa) | 64.8 | ±0.6 | supercell, mesh and strain; the potential against DFT | 1.0 |
| Bulk modulus, quasi-harmonic over volume (GPa) | 56.5 | ±0.9 | the fit's range; the potential against DFT | 0.6 |
| Cp (J/(g K)) | 0.404 | ±0.001 | supercell, mesh and strain; the expansion's bar | 0.000 |
| Debye temperature of the hot limit, from the mean square frequency (K) | 820 | not calculated | nothing | 0 |

The linear expansion of ordering F2-1 at 300 K, to first order and in 10⁻⁶/K, is:

| Run | Along a | Along b | Along c | Least principal value | Middle | Greatest |
| --- | --- | --- | --- | --- | --- | --- |
| Main | 21.6 | 14.2 | −3.3 | −12.9 | 12.8 | 45.7 |
| Repeated with other settings | 26.9 | 17.7 | −6.0 | −10.0 | 15.5 | 40.3 |

As a test, six supercells were drawn from the harmonic phonons' own distribution of displacements, with zero-point motion. This is the rms force that the harmonic constants miss in them, as a share of the whole, at the first of 100, 300 and 600 K where it passes 40%. The test's supercell is smaller than the phonons', and has harmonic constants of its own. A large share need not shift an element's mean frequency much.

| T (K) | All atoms of ordering F2-1 | O | K | V | Ag | Au | Tl |
| --- | --- | --- | --- | --- | --- | --- | --- |
| 300 | 27% | 26% | 30% | 27% | 45% | 24% | 42% |

| T (K) | All atoms of ordering F2-2 | O | K | V | Ag | Au | Tl |
| --- | --- | --- | --- | --- | --- | --- | --- |
| 300 | 25% | 24% | 32% | 24% | 45% | 25% | 47% |

Each error bar is the weighted mean of the orderings' own. No bar covers anharmonicity beyond the quasi-harmonic level or the functional's error. The test against DFT enters only as overall ratios of the forces in a fixed cell, and strains nothing, so the potential's error can be far over these bars, most of all in the bulk modulus. With the force constants interpolated between the supercell's own wave vectors, ordering F2-1 has imaginary modes down to 0.05i THz, which are left out of any sum that meets them. At q = (0, 1/8, 0) in the conventional cell's reciprocal axes, interpolation gives 0.05i THz, and a supercell that holds that wave vector gives 0.19 THz. So that mode is an artefact of the interpolation. With the force constants interpolated between the supercell's own wave vectors, ordering F2-2 has imaginary modes down to 0.07i THz, which are left out of any sum that meets them. At q = (0, 1/8, 0) in the conventional cell's reciprocal axes, interpolation gives 0.07i THz, and a supercell that holds that wave vector gives 0.19 THz. So that mode is an artefact of the interpolation. For Ag in ordering F2-1 45% of the rms force isn't harmonic at 300 K, so that element's motion is rough from there. For Tl in ordering F2-2 47% of the rms force isn't harmonic at 300 K, so that element's motion is rough from there. No separate long-range electric term is added to the phonons, so the splitting of longitudinal from transverse optical modes is missing at Γ and rough near it. Values above room temperature assume that the phase survives.

## Inelastic neutron scattering of polymorph F2

The phonons here are calculated in the learned interatomic potential that was used for the structure search.

A neutron that creates a phonon loses that phonon's energy, so the scattering at each momentum transfer Q maps the spectrum. For one mode of angular frequency ω and eigenvector e, the strength is |Σ b·exp(−Q·U·Q/2)·(Q·e)/√m|²·(n + 1)·ħ/(2ω). Σ runs over the primitive cell's N atoms, b is the natural element's coherent scattering length in pymatgen's table, U the atom's mean square displacement, m its mass and n the mode's occupation. The dynamical matrix is taken at Q with the atoms' positions in its phases, so e already holds the phase factor through which the atoms interfere. S(Q, E) is the sum of the strengths in an energy bin, averaged over the directions of Q, and divided by N and by the bin's width. Modes under 0.1 THz are left out.

Polymorph F2 is an ensemble of orderings. This covers ordering F2-1 (P1, 60 atoms) and ordering F2-2 (P1, 60 atoms), which stand for 94% and 6% of its weight at 300 K, each for itself and for any uncalculated orderings that are assigned to it.

### Ordering F2-1

The phonons are the learned potential's, from a supercell of 3180 atoms. In each of 40 shells of Q, 0.25 1/Å thick, 100 vectors were drawn at random. The table gives S(Q, E) in thousandths of fm² per meV and atom, averaged over ranges of Q in 1/Å. Empty rows are skipped. Below the optical modes the scattering comes from few of the vectors, and is the least sure. Warming fills the low modes, but its thermal factor also weakens every one-phonon line, so the warm spectrum can lie under the cold one at high energies.

| Energy (meV) | 20 K, Q 0 to 2 | 20 K, Q 2 to 4 | 20 K, Q 4 to 6 | 20 K, Q 6 to 8 | 20 K, Q 8 to 10 | 300 K, Q 2 to 10 |
| --- | --- | --- | --- | --- | --- | --- |
| 0.0 to 2.6 | 0.2 | 4.2 | 10.7 | 24.5 | 47.8 | 123.2 |
| 2.6 to 5.2 | 3.0 | 36.0 | 91.5 | 166.8 | 252.8 | 372.5 |
| 5.2 to 7.8 | 2.3 | 29.1 | 76.4 | 126.2 | 191.7 | 238.5 |
| 7.8 to 10.4 | 1.7 | 24.2 | 60.4 | 109.9 | 161.1 | 166.5 |
| 10.4 to 13.0 | 1.2 | 16.8 | 42.8 | 75.2 | 111.3 | 98.3 |
| 13.0 to 15.6 | 1.2 | 19.4 | 51.9 | 84.7 | 120.6 | 97.3 |
| 15.6 to 18.2 | 1.0 | 15.3 | 39.8 | 66.0 | 92.3 | 67.9 |
| 18.2 to 20.7 | 1.2 | 15.7 | 40.4 | 66.5 | 93.3 | 61.8 |
| 20.7 to 23.3 | 1.2 | 15.3 | 38.7 | 64.9 | 93.4 | 55.9 |
| 23.3 to 25.9 | 1.4 | 15.5 | 37.3 | 64.4 | 93.0 | 51.7 |
| 25.9 to 28.5 | 1.5 | 16.2 | 40.5 | 72.4 | 105.4 | 54.3 |
| 28.5 to 31.1 | 1.6 | 16.0 | 38.7 | 69.3 | 102.5 | 50.4 |
| 31.1 to 33.7 | 1.3 | 12.0 | 29.0 | 51.7 | 77.2 | 37.0 |
| 33.7 to 36.3 | 0.7 | 7.1 | 16.8 | 28.7 | 45.5 | 20.5 |
| 36.3 to 38.9 | 0.8 | 6.8 | 16.1 | 30.1 | 40.7 | 19.2 |
| 38.9 to 41.5 | 1.0 | 7.2 | 19.4 | 33.8 | 48.5 | 21.8 |
| 41.5 to 44.1 | 0.9 | 6.3 | 14.9 | 29.0 | 40.9 | 18.0 |
| 44.1 to 46.7 | 1.2 | 7.6 | 17.7 | 34.5 | 46.4 | 20.9 |
| 46.7 to 49.3 | 1.5 | 8.1 | 21.3 | 36.9 | 53.1 | 22.8 |
| 49.3 to 51.9 | 1.8 | 7.2 | 18.7 | 32.3 | 49.7 | 20.0 |
| 51.9 to 54.5 | 1.6 | 6.6 | 17.5 | 30.0 | 44.9 | 18.1 |
| 54.5 to 57.1 | 1.3 | 5.7 | 15.3 | 27.0 | 40.2 | 16.4 |
| 57.1 to 59.7 | 1.2 | 5.2 | 13.0 | 25.2 | 34.4 | 14.3 |
| 59.7 to 62.2 | 1.1 | 4.8 | 12.0 | 21.9 | 30.3 | 13.1 |
| 62.2 to 64.8 | 0.4 | 2.3 | 5.6 | 9.2 | 14.4 | 6.2 |
| 64.8 to 67.4 | 0.2 | 1.3 | 3.2 | 5.7 | 10.2 | 4.0 |
| 67.4 to 70.0 | 0.1 | 0.5 | 1.2 | 2.2 | 3.7 | 1.5 |
| 70.0 to 72.6 | 0.0 | 0.3 | 0.7 | 1.2 | 2.4 | 0.9 |
| 72.6 to 75.2 | 0.0 | 0.2 | 0.7 | 1.3 | 2.3 | 0.9 |
| 75.2 to 77.8 | 0.0 | 0.4 | 1.1 | 1.4 | 3.1 | 1.1 |
| 77.8 to 80.4 | 0.1 | 0.8 | 1.9 | 3.6 | 4.7 | 2.1 |
| 80.4 to 83.0 | 0.1 | 1.1 | 3.1 | 5.9 | 8.8 | 3.5 |
| 83.0 to 85.6 | 0.2 | 1.4 | 3.5 | 6.7 | 10.5 | 4.2 |
| 85.6 to 88.2 | 0.2 | 1.4 | 3.8 | 6.7 | 10.9 | 4.3 |
| 88.2 to 90.8 | 0.3 | 1.6 | 4.4 | 8.5 | 12.8 | 5.2 |
| 90.8 to 93.4 | 0.3 | 1.7 | 4.9 | 9.6 | 13.8 | 5.7 |
| 93.4 to 96.0 | 0.3 | 1.5 | 4.1 | 8.0 | 11.8 | 4.7 |
| 96.0 to 98.6 | 0.4 | 2.1 | 5.2 | 10.5 | 14.0 | 5.8 |
| 98.6 to 101.2 | 0.2 | 1.0 | 2.9 | 5.1 | 7.6 | 2.9 |
| 101.2 to 103.7 | 0.2 | 1.0 | 2.9 | 4.9 | 7.3 | 2.8 |
| 103.7 to 106.3 | 0.1 | 0.7 | 1.6 | 2.9 | 4.5 | 1.6 |
| 106.3 to 108.9 | 0.2 | 1.3 | 3.6 | 6.4 | 9.7 | 3.5 |
| 108.9 to 111.5 | 0.4 | 2.2 | 5.7 | 10.1 | 14.7 | 5.4 |
| 111.5 to 114.1 | 0.3 | 1.5 | 3.8 | 7.1 | 10.7 | 3.7 |
| 114.1 to 116.7 | 0.4 | 2.0 | 5.5 | 9.2 | 12.8 | 4.8 |
| 116.7 to 119.3 | 0.3 | 1.4 | 3.7 | 6.2 | 9.7 | 3.3 |
| 119.3 to 121.9 | 0.0 | 0.1 | 0.2 | 0.4 | 0.4 | 0.2 |

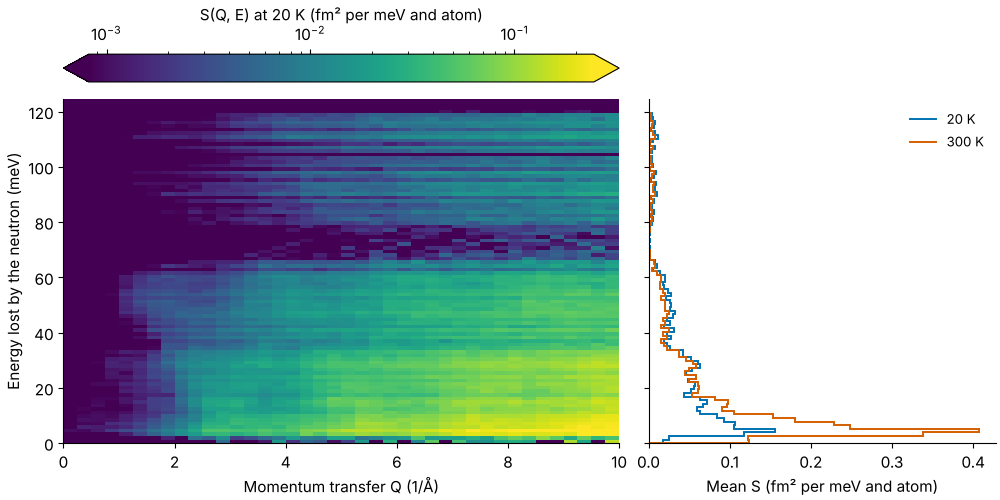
The coherent one-phonon scattering by a powder of ordering F2-1 at 20 K (left, on a logarithmic scale), and its mean over Q from 2 to 10 1/Å at two temperatures (right). The speckle comes from sampling 100 vectors in each shell of Q.

These are the peaks of the mean spectrum at 20 K. A peak is a bin, 1.30 meV wide, that stands over three combined standard errors above the dip between it and any higher one. The search starts after the first bin that lies wholly above 0.1 THz, and at most the ten highest are listed.

| Energy (meV) | THz | S (fm² per meV and atom) | Standard error of S over ten batches of directions |
| --- | --- | --- | --- |
| 4.5 | 1.10 | 0.1555 | ±0.0018 |
| 14.9 | 3.61 | 0.0717 | ±0.0012 |
| 21.4 | 5.17 | 0.0573 | ±0.0006 |
| 24.0 | 5.80 | 0.0587 | ±0.0013 |
| 27.9 | 6.74 | 0.0636 | ±0.0008 |
| 38.3 | 9.25 | 0.0280 | ±0.0006 |
| 40.9 | 9.88 | 0.0316 | ±0.0007 |
| 43.4 | 10.50 | 0.0264 | ±0.0006 |
| 47.3 | 11.45 | 0.0326 | ±0.0005 |
| 53.8 | 13.01 | 0.0281 | ±0.0007 |

### Ordering F2-2

The phonons are the learned potential's, from a supercell of 3180 atoms. In each of 40 shells of Q, 0.25 1/Å thick, 100 vectors were drawn at random. The table gives S(Q, E) in thousandths of fm² per meV and atom, averaged over ranges of Q in 1/Å. Empty rows are skipped. Below the optical modes the scattering comes from few of the vectors, and is the least sure. Warming fills the low modes, but its thermal factor also weakens every one-phonon line, so the warm spectrum can lie under the cold one at high energies.

| Energy (meV) | 20 K, Q 0 to 2 | 20 K, Q 2 to 4 | 20 K, Q 4 to 6 | 20 K, Q 6 to 8 | 20 K, Q 8 to 10 | 300 K, Q 2 to 10 |
| --- | --- | --- | --- | --- | --- | --- |
| 0.0 to 2.6 | 0.3 | 5.4 | 14.7 | 28.4 | 45.2 | 113.6 |
| 2.6 to 5.2 | 3.3 | 38.9 | 97.3 | 175.5 | 260.0 | 375.2 |
| 5.2 to 7.8 | 2.4 | 29.8 | 80.0 | 132.1 | 200.9 | 248.6 |
| 7.8 to 10.4 | 1.5 | 24.3 | 59.1 | 107.6 | 158.2 | 162.5 |
| 10.4 to 12.9 | 1.1 | 16.7 | 42.1 | 74.8 | 107.8 | 95.0 |
| 12.9 to 15.5 | 1.1 | 17.8 | 46.9 | 77.2 | 111.0 | 86.7 |
| 15.5 to 18.1 | 1.2 | 17.0 | 44.9 | 75.7 | 105.4 | 75.8 |
| 18.1 to 20.7 | 1.1 | 15.5 | 40.1 | 67.0 | 91.2 | 60.4 |
| 20.7 to 23.3 | 1.3 | 15.9 | 39.5 | 66.8 | 96.7 | 56.9 |
| 23.3 to 25.9 | 1.4 | 16.2 | 40.1 | 67.3 | 100.2 | 54.1 |
| 25.9 to 28.5 | 1.5 | 15.1 | 37.5 | 66.5 | 97.7 | 49.3 |
| 28.5 to 31.1 | 1.6 | 16.8 | 40.8 | 71.4 | 104.8 | 51.8 |
| 31.1 to 33.7 | 1.1 | 9.9 | 23.5 | 43.2 | 63.7 | 30.1 |
| 33.7 to 36.2 | 0.9 | 8.4 | 19.1 | 35.2 | 49.7 | 22.8 |
| 36.2 to 38.8 | 0.7 | 5.7 | 15.0 | 26.0 | 38.1 | 17.2 |
| 38.8 to 41.4 | 0.9 | 6.9 | 17.7 | 31.2 | 45.4 | 20.0 |
| 41.4 to 44.0 | 1.2 | 7.9 | 19.3 | 37.0 | 51.0 | 22.6 |
| 44.0 to 46.6 | 1.2 | 7.6 | 18.8 | 34.1 | 48.3 | 20.9 |
| 46.6 to 49.2 | 1.4 | 7.8 | 19.7 | 36.0 | 51.8 | 21.5 |
| 49.2 to 51.8 | 1.8 | 7.7 | 19.4 | 34.1 | 51.3 | 20.5 |
| 51.8 to 54.4 | 1.4 | 5.6 | 15.6 | 26.4 | 39.8 | 15.8 |
| 54.4 to 57.0 | 1.3 | 5.1 | 14.2 | 24.6 | 35.8 | 14.6 |
| 57.0 to 59.6 | 1.3 | 5.5 | 13.5 | 25.8 | 36.1 | 14.8 |
| 59.6 to 62.1 | 0.8 | 3.6 | 9.1 | 16.5 | 23.5 | 9.9 |
| 62.1 to 64.7 | 0.5 | 2.8 | 6.6 | 11.4 | 17.5 | 7.3 |
| 64.7 to 67.3 | 0.4 | 2.2 | 5.5 | 9.5 | 15.1 | 5.9 |
| 67.3 to 69.9 | 0.1 | 0.8 | 2.2 | 3.8 | 6.7 | 2.6 |
| 69.9 to 72.5 | 0.0 | 0.4 | 0.8 | 1.6 | 3.2 | 1.1 |
| 72.5 to 75.1 | 0.0 | 0.4 | 1.2 | 2.0 | 3.5 | 1.3 |
| 75.1 to 77.7 | 0.1 | 0.8 | 2.2 | 4.2 | 6.3 | 2.5 |
| 77.7 to 80.3 | 0.0 | 0.3 | 0.9 | 1.3 | 2.4 | 0.9 |
| 80.3 to 82.9 | 0.1 | 0.7 | 1.9 | 3.8 | 5.2 | 2.2 |
| 82.9 to 85.4 | 0.2 | 1.3 | 3.5 | 6.4 | 10.2 | 4.0 |
| 85.4 to 88.0 | 0.1 | 1.1 | 3.0 | 5.5 | 9.0 | 3.5 |
| 88.0 to 90.6 | 0.4 | 2.3 | 6.2 | 11.6 | 17.9 | 7.2 |
| 90.6 to 93.2 | 0.2 | 1.0 | 3.2 | 6.5 | 8.9 | 3.7 |
| 93.2 to 95.8 | 0.3 | 1.3 | 3.4 | 7.2 | 9.4 | 3.9 |
| 95.8 to 98.4 | 0.3 | 1.5 | 4.2 | 8.1 | 11.1 | 4.5 |
| 98.4 to 101.0 | 0.3 | 1.4 | 3.8 | 7.1 | 10.9 | 4.1 |
| 101.0 to 103.6 | 0.3 | 1.7 | 4.6 | 8.2 | 11.9 | 4.5 |
| 103.6 to 106.2 | 0.1 | 0.6 | 1.6 | 2.9 | 4.4 | 1.6 |
| 106.2 to 108.7 | 0.1 | 1.1 | 2.8 | 5.1 | 7.6 | 2.7 |
| 108.7 to 111.3 | 0.4 | 1.9 | 4.9 | 8.7 | 12.5 | 4.6 |
| 111.3 to 113.9 | 0.4 | 1.9 | 4.9 | 9.1 | 12.8 | 4.5 |
| 113.9 to 116.5 | 0.5 | 2.3 | 6.2 | 10.6 | 15.7 | 5.5 |
| 116.5 to 119.1 | 0.3 | 1.3 | 3.4 | 5.4 | 8.9 | 3.0 |
| 119.1 to 121.7 | 0.0 | 0.1 | 0.2 | 0.4 | 0.4 | 0.2 |

These are the peaks of the mean spectrum at 20 K. A peak is a bin, 1.29 meV wide, that stands over three combined standard errors above the dip between it and any higher one. The search starts after the first bin that lies wholly above 0.1 THz, and at most the ten highest are listed.

| Energy (meV) | THz | S (fm² per meV and atom) | Standard error of S over ten batches of directions |
| --- | --- | --- | --- |
| 4.5 | 1.10 | 0.1515 | ±0.0016 |
| 16.2 | 3.91 | 0.0690 | ±0.0014 |
| 21.4 | 5.16 | 0.0576 | ±0.0011 |
| 23.9 | 5.79 | 0.0586 | ±0.0008 |
| 27.8 | 6.73 | 0.0584 | ±0.0010 |
| 30.4 | 7.36 | 0.0633 | ±0.0011 |
| 33.0 | 7.98 | 0.0370 | ±0.0009 |
| 43.4 | 10.49 | 0.0311 | ±0.0005 |
| 49.8 | 12.05 | 0.0297 | ±0.0006 |
| 53.7 | 12.99 | 0.0268 | ±0.0004 |

### Limits

As a test, six supercells were drawn from the harmonic phonons' own distribution of displacements, with zero-point motion. This is the rms force that the harmonic constants miss in them, as a share of the whole, at the first of 100, 300 and 600 K where it passes 40%. The test's supercell is smaller than the phonons', and has harmonic constants of its own. A large share need not shift an element's mean frequency much.

| T (K) | All atoms of ordering F2-1 | O | K | V | Ag | Au | Tl |
| --- | --- | --- | --- | --- | --- | --- | --- |
| 300 | 27% | 26% | 30% | 27% | 45% | 24% | 42% |

| T (K) | All atoms of ordering F2-2 | O | K | V | Ag | Au | Tl |
| --- | --- | --- | --- | --- | --- | --- | --- |
| 300 | 25% | 24% | 32% | 24% | 45% | 25% | 47% |

The bars cover the sampling alone. Incoherent scattering, absorption, scattering by several phonons and the modes' widths are left out, as is which Q and E an instrument can reach. With the force constants interpolated between the supercell's own wave vectors, ordering F2-1 has imaginary modes down to 0.05i THz, which are left out of any sum that meets them. At q = (0, 1/8, 0) in the conventional cell's reciprocal axes, interpolation gives 0.05i THz, and a supercell that holds that wave vector gives 0.19 THz. So that mode is an artefact of the interpolation. With the force constants interpolated between the supercell's own wave vectors, ordering F2-2 has imaginary modes down to 0.07i THz, which are left out of any sum that meets them. At q = (0, 1/8, 0) in the conventional cell's reciprocal axes, interpolation gives 0.07i THz, and a supercell that holds that wave vector gives 0.19 THz. So that mode is an artefact of the interpolation. For Ag in ordering F2-1 45% of the rms force isn't harmonic at 300 K, so that element's motion is rough from there. For Tl in ordering F2-2 47% of the rms force isn't harmonic at 300 K, so that element's motion is rough from there. No separate long-range electric term is added to the phonons, so the splitting of longitudinal from transverse optical modes is missing at Γ and rough near it.

## Powder patterns and thermal motion of polymorph F2

DFT here is VASP in r²SCAN+rVV10.

The phonons here are calculated in the learned interatomic potential that was used for the structure search.

A powder pattern is how a laboratory would recognise the phase. The lines' places follow from the cell by Bragg's law, λ = 2d sin θ, and their strengths from the structure factor F = Σ f·exp(−2π² g·U·g)·exp(2πi g·r), summed over the atoms. Here g is the reciprocal vector of length 1/d, r an atom's place, U its tensor of mean square displacements, and f its scattering strength. For X-rays f starts at the atomic number and falls with sin θ/λ, and for neutrons it's a fixed length, which doesn't grow with the atomic number. Both come from standard tables for neutral, natural atoms. The wavelength is set to λ = 1.5406 Å (copper Kα₁) throughout.

Polymorph F2 is an ensemble of orderings. Patterns were simulated for ordering F2-1 (P1, 60 atoms) and ordering F2-2 (P1, 60 atoms), which stand for 94% and 6% of its weight at 300 K, each for itself and for any uncalculated orderings that are assigned to it. The drawn pattern is their sum with those weights. Each is a periodic ordering, so disorder within a crystal isn't included.

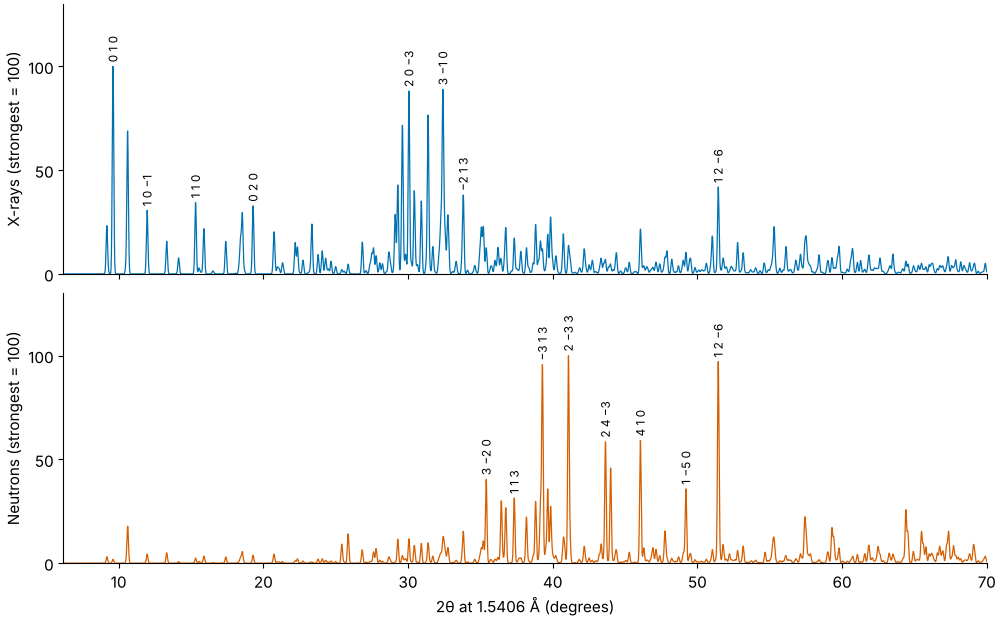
The calculated powder pattern of ordering F2-1 and ordering F2-2, added by their weights as separate crystallites, for X-rays (top) and neutrons (bottom). Lines are given a full width of 0.12°, and some strong peaks are labelled, in the conventional cell of ordering F2-1, by the reflection that adds the most at their top.

### Ordering F2-1

DFT's static cell, in P1, has a = 8.601, b = 9.832 and c = 10.652 Å, with α = 110.8°, β = 104.2° and γ = 91.9°. The thermal strain comes from the learned potential's phonons in twelve strained cells. To first order it is the elastic compliance times Σ E·γ/V, where E is a mode's energy with its zero-point part, γ its Grüneisen tensor and V the volume. At 300 K that gives 0.70%, 0.48% and 0.09% along a, b and c. The cell then has a = 8.662, b = 9.880 and c = 10.661 Å, with α = 110.0°, β = 104.3° and γ = 92.4°, which is 1.7% larger in volume. The fractional coordinates are left as DFT's.

#### Thermal motion

An atom of mass m has U = Σ E·e·e*/(m·ω²), averaged over the mesh's wave vectors and summed over the branches, where E is a mode's energy with its zero-point part and e the atom's part of its eigenvector. These come from the learned potential's harmonic phonons, on a mesh of 8×6×6. A finite mesh misses a little of the longest waves' motion. At 300 K the distinct sites have the following, in Å², with B = 8π²U for the mean.

| Element and Wyckoff letter | x | y | z | Least U | Middle | Greatest | Mean U | B |
| --- | --- | --- | --- | --- | --- | --- | --- | --- |
| O a | 0.6959 | 0.6554 | 0.8399 | 0.0054 | 0.0101 | 0.0129 | 0.0095 | 0.75 |
| O a | 0.2533 | 0.5189 | 0.7108 | 0.0075 | 0.0120 | 0.0176 | 0.0124 | 0.98 |
| O a | 0.6036 | 0.1714 | 0.4940 | 0.0086 | 0.0158 | 0.0207 | 0.0150 | 1.19 |
| O a | 0.9513 | 0.7240 | 0.7461 | 0.0069 | 0.0129 | 0.0180 | 0.0126 | 1.00 |
| O a | 0.3179 | 0.3033 | 0.4823 | 0.0053 | 0.0082 | 0.0129 | 0.0088 | 0.69 |
| O a | 0.0606 | 0.2641 | 0.5752 | 0.0079 | 0.0130 | 0.0162 | 0.0124 | 0.98 |
| O a | 0.5088 | 0.3730 | 0.7089 | 0.0050 | 0.0084 | 0.0140 | 0.0091 | 0.72 |
| O a | 0.7635 | 0.4413 | 0.6239 | 0.0074 | 0.0105 | 0.0126 | 0.0102 | 0.80 |
| O a | 0.5046 | 0.5913 | 0.6149 | 0.0049 | 0.0077 | 0.0107 | 0.0078 | 0.62 |
| O a | 0.2799 | 0.0814 | 0.5705 | 0.0076 | 0.0143 | 0.0159 | 0.0126 | 1.00 |
| O a | 0.6929 | 0.8694 | 0.7410 | 0.0089 | 0.0153 | 0.0193 | 0.0145 | 1.15 |
| O a | 0.4029 | 0.7894 | 0.8238 | 0.0095 | 0.0140 | 0.0188 | 0.0141 | 1.11 |
| O a | 0.6933 | 0.6581 | 0.1742 | 0.0054 | 0.0095 | 0.0133 | 0.0094 | 0.74 |
| O a | 0.2507 | 0.5324 | 0.0428 | 0.0081 | 0.0120 | 0.0140 | 0.0113 | 0.90 |
| O a | 0.6057 | 0.1711 | 0.8262 | 0.0104 | 0.0183 | 0.0216 | 0.0168 | 1.32 |
| O a | 0.9478 | 0.7249 | 0.0797 | 0.0068 | 0.0144 | 0.0187 | 0.0133 | 1.05 |
| O a | 0.3112 | 0.3066 | 0.8140 | 0.0051 | 0.0089 | 0.0131 | 0.0090 | 0.71 |
| O a | 0.0517 | 0.2955 | 0.9052 | 0.0074 | 0.0129 | 0.0146 | 0.0116 | 0.92 |
| O a | 0.4926 | 0.3689 | 0.0410 | 0.0054 | 0.0074 | 0.0144 | 0.0091 | 0.72 |
| O a | 0.7435 | 0.4460 | 0.9538 | 0.0077 | 0.0105 | 0.0166 | 0.0116 | 0.92 |
| O a | 0.4973 | 0.5984 | 0.9492 | 0.0050 | 0.0083 | 0.0128 | 0.0087 | 0.69 |
| O a | 0.2613 | 0.0948 | 0.9043 | 0.0072 | 0.0149 | 0.0176 | 0.0132 | 1.04 |
| O a | 0.6924 | 0.8717 | 0.0751 | 0.0094 | 0.0148 | 0.0186 | 0.0142 | 1.12 |
| O a | 0.4139 | 0.7988 | 0.1672 | 0.0097 | 0.0142 | 0.0165 | 0.0135 | 1.06 |
| O a | 0.7011 | 0.6532 | 0.5068 | 0.0054 | 0.0111 | 0.0131 | 0.0098 | 0.78 |
| O a | 0.2528 | 0.5160 | 0.3799 | 0.0078 | 0.0115 | 0.0158 | 0.0117 | 0.92 |
| O a | 0.5985 | 0.1731 | 0.1675 | 0.0102 | 0.0191 | 0.0231 | 0.0175 | 1.38 |
| O a | 0.9475 | 0.7253 | 0.4078 | 0.0068 | 0.0138 | 0.0186 | 0.0131 | 1.03 |
| O a | 0.2896 | 0.3112 | 0.1478 | 0.0052 | 0.0126 | 0.0195 | 0.0124 | 0.98 |
| O a | 0.0505 | 0.2683 | 0.2680 | 0.0087 | 0.0147 | 0.0199 | 0.0144 | 1.14 |
| O a | 0.5122 | 0.3767 | 0.3788 | 0.0052 | 0.0106 | 0.0119 | 0.0092 | 0.73 |
| O a | 0.7548 | 0.4399 | 0.2744 | 0.0086 | 0.0124 | 0.0223 | 0.0144 | 1.14 |
| O a | 0.4989 | 0.5925 | 0.2810 | 0.0050 | 0.0086 | 0.0123 | 0.0086 | 0.68 |
| O a | 0.2716 | 0.0860 | 0.2333 | 0.0076 | 0.0152 | 0.0162 | 0.0130 | 1.03 |
| O a | 0.6950 | 0.8741 | 0.4143 | 0.0094 | 0.0151 | 0.0168 | 0.0138 | 1.09 |
| O a | 0.4059 | 0.7867 | 0.4946 | 0.0088 | 0.0149 | 0.0175 | 0.0137 | 1.08 |
| K a | 0.0014 | 0.4926 | 0.1627 | 0.0098 | 0.0165 | 0.0238 | 0.0167 | 1.32 |
| K a | 0.0021 | 0.5047 | 0.5064 | 0.0100 | 0.0158 | 0.0198 | 0.0152 | 1.20 |
| V a | 0.5699 | 0.3420 | 0.5442 | 0.0052 | 0.0066 | 0.0076 | 0.0065 | 0.51 |
| V a | 0.2550 | 0.2676 | 0.6243 | 0.0051 | 0.0055 | 0.0093 | 0.0066 | 0.52 |
| V a | 0.4370 | 0.6164 | 0.7759 | 0.0049 | 0.0064 | 0.0088 | 0.0067 | 0.53 |
| V a | 0.7384 | 0.7035 | 0.6985 | 0.0055 | 0.0060 | 0.0088 | 0.0068 | 0.54 |
| V a | 0.5656 | 0.3407 | 0.8782 | 0.0052 | 0.0065 | 0.0093 | 0.0070 | 0.55 |
| V a | 0.2492 | 0.2810 | 0.9614 | 0.0053 | 0.0055 | 0.0085 | 0.0065 | 0.51 |
| V a | 0.4399 | 0.6245 | 0.1136 | 0.0049 | 0.0066 | 0.0090 | 0.0068 | 0.54 |
| V a | 0.7380 | 0.7058 | 0.0301 | 0.0056 | 0.0058 | 0.0096 | 0.0070 | 0.55 |
| V a | 0.5722 | 0.3470 | 0.2139 | 0.0049 | 0.0075 | 0.0096 | 0.0074 | 0.58 |
| V a | 0.2436 | 0.2713 | 0.2925 | 0.0053 | 0.0062 | 0.0094 | 0.0070 | 0.55 |
| V a | 0.4358 | 0.6134 | 0.4426 | 0.0048 | 0.0065 | 0.0082 | 0.0065 | 0.52 |
| V a | 0.7396 | 0.7067 | 0.3653 | 0.0054 | 0.0058 | 0.0091 | 0.0068 | 0.54 |
| Ag a | 0.4232 | 0.9607 | 0.7268 | 0.0115 | 0.0189 | 0.0266 | 0.0190 | 1.50 |
| Ag a | 0.1183 | 0.6442 | 0.9026 | 0.0103 | 0.0218 | 0.0253 | 0.0192 | 1.51 |
| Ag a | 0.4180 | 0.9619 | 0.0497 | 0.0135 | 0.0146 | 0.0277 | 0.0186 | 1.47 |
| Ag a | 0.4163 | 0.9590 | 0.3901 | 0.0123 | 0.0133 | 0.0228 | 0.0161 | 1.27 |
| Au a | 0.9082 | 0.3786 | 0.7717 | 0.0079 | 0.0112 | 0.0130 | 0.0107 | 0.85 |
| Au a | 0.1012 | 0.9129 | 0.8231 | 0.0072 | 0.0104 | 0.0184 | 0.0120 | 0.95 |
| Au a | 0.1059 | 0.9074 | 0.1578 | 0.0075 | 0.0109 | 0.0173 | 0.0119 | 0.94 |
| Au a | 0.1083 | 0.9057 | 0.4898 | 0.0074 | 0.0114 | 0.0181 | 0.0123 | 0.97 |
| Tl a | 0.8442 | 0.0784 | 0.3123 | 0.0164 | 0.0315 | 0.0366 | 0.0282 | 2.22 |
| Tl a | 0.8350 | 0.0569 | 0.6761 | 0.0130 | 0.0227 | 0.0470 | 0.0276 | 2.18 |

| T (K) | Mean U of O | Mean U of K | Mean U of V | Mean U of Ag | Mean U of Au | Mean U of Tl |
| --- | --- | --- | --- | --- | --- | --- |
| 0 | 0.0037 | 0.0036 | 0.0015 | 0.0024 | 0.0014 | 0.0022 |
| 100 | 0.0055 | 0.0062 | 0.0028 | 0.0064 | 0.0041 | 0.0095 |
| 200 | 0.0086 | 0.0109 | 0.0047 | 0.0123 | 0.0079 | 0.0186 |
| 300 | 0.0120 | 0.0159 | 0.0068 | 0.0182 | 0.0117 | 0.0279 |
| 400 | 0.0156 | 0.0210 | 0.0089 | 0.0242 | 0.0156 | 0.0371 |
| 600 | 0.0229 | 0.0314 | 0.0132 | 0.0363 | 0.0234 | 0.0557 |
| 900 | 0.0340 | 0.0469 | 0.0197 | 0.0544 | 0.0350 | 0.0835 |

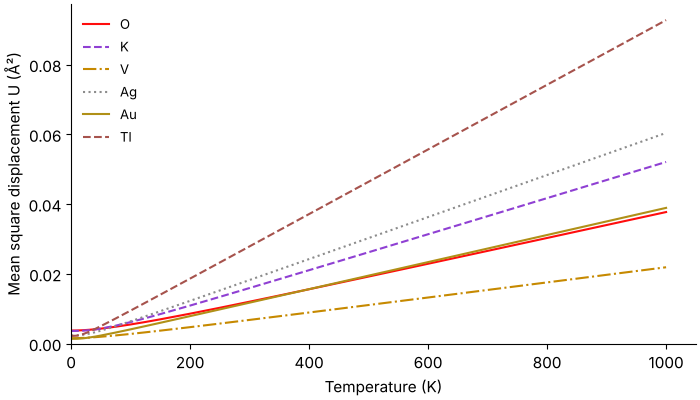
The harmonic mean square displacement along one direction in ordering F2-1, averaged over directions and over each element's atoms. What remains at 0 K is zero-point motion.

#### The strongest X-ray line, worked through

For 0 1 0, d = 9.1942 Å, so 2θ = 9.61° and sin θ/λ = 0.0544 per Å. Each element's sum is over its atoms in the calculated cell of 60, and holds their phases and thermal factors.

| Element | f (electrons) | Sum, real part | Imaginary part |
| --- | --- | --- | --- |
| O | 7.76 | −7.191 | 0.572 |
| K | 18.08 | −1.989 | 0.017 |
| V | 22.08 | −5.127 | 0.556 |
| Ag | 45.99 | 2.285 | −1.517 |
| Au | 77.76 | 1.793 | −0.936 |
| Tl | 79.61 | 1.810 | 0.819 |

Adding f times each sum gives |F| = 193.3 electrons. The line's strength is |F|² times the number of equivalent reflections, 2, times the Lorentz and polarisation factor (1 + cos²2θ)/(sin²θ·cos θ) = 282.0. Neutrons have the same form without the factor 1 + cos²2θ.

#### Lines

From 2θ = 3.1° to 70°, 339 distinct reflections reach 1% of the strongest for X-rays or for neutrons. These are the 150 strongest. Reflections that overlap are listed apart.

| h k l | d (Å) | 2θ (°) | Equivalents | X-ray F (electrons) | X-ray strength (strongest = 100) | Neutron F (fm) | Neutron strength (strongest = 100) |
| --- | --- | --- | --- | --- | --- | --- | --- |
| 0 0 1 | 9.6221 | 9.18 | 2 | 91.5 | 24.6 | 9.1 | 3.1 |
| 0 1 0 | 9.1942 | 9.61 | 2 | 193.3 | 100.0 | 7.0 | 1.7 |
| 0 1 −1 | 8.3327 | 10.61 | 2 | 146.4 | 47.0 | 16.3 | 7.4 |
| 1 0 0 | 8.3121 | 10.63 | 2 | 110.1 | 26.5 | 19.4 | 10.5 |
| 1 0 −1 | 7.3893 | 11.97 | 2 | 134.8 | 31.2 | 13.9 | 4.3 |
| 1 −1 0 | 6.6407 | 13.32 | 2 | 106.7 | 15.8 | 16.4 | 4.8 |
| 1 1 −1 | 6.2571 | 14.14 | 2 | 82.1 | 8.3 | 6.9 | 0.8 |
| 1 1 0 | 5.7803 | 15.32 | 2 | 183.1 | 34.9 | 13.3 | 2.4 |
| 1 −1 1 | 5.5720 | 15.89 | 2 | 149.6 | 21.6 | 15.5 | 3.0 |
| 0 1 −2 | 5.0914 | 17.40 | 2 | 141.4 | 16.0 | 16.6 | 2.9 |
| 0 0 2 | 4.8111 | 18.43 | 2 | 153.4 | 16.8 | 16.3 | 2.5 |
| 1 0 −2 | 4.7806 | 18.55 | 2 | 205.7 | 29.8 | 24.0 | 5.4 |
| 0 2 0 | 4.5971 | 19.29 | 2 | 229.6 | 34.2 | 20.9 | 3.8 |
| 1 −2 0 | 4.2820 | 20.73 | 2 | 162.9 | 14.8 | 21.7 | 3.5 |
| 2 0 −1 | 4.2728 | 20.77 | 2 | 121.2 | 8.2 | 11.5 | 1.0 |
| 2 −1 0 | 4.0009 | 22.20 | 2 | 177.7 | 15.3 | 13.0 | 1.1 |
| 1 −1 2 | 3.9733 | 22.36 | 2 | 163.9 | 12.8 | 17.3 | 1.9 |
| 1 2 −2 | 3.9099 | 22.72 | 2 | 93.2 | 4.0 | 9.5 | 0.6 |
| 1 2 0 | 3.8057 | 23.36 | 2 | 236.7 | 24.4 | 9.1 | 0.5 |
| 1 0 2 | 3.7372 | 23.79 | 2 | 122.9 | 6.3 | 13.6 | 1.1 |
| 2 0 −2 | 3.6947 | 24.07 | 2 | 167.1 | 11.4 | 19.2 | 2.1 |
| 0 2 1 | 3.6619 | 24.29 | 2 | 110.1 | 4.9 | 11.8 | 0.8 |
| −1 2 1 | 3.6555 | 24.33 | 2 | 99.4 | 4.0 | 11.2 | 0.7 |
| 2 1 0 | 3.6043 | 24.68 | 2 | 122.6 | 5.8 | 13.3 | 1.0 |
| 1 1 −3 | 3.5013 | 25.42 | 2 | 76.1 | 2.1 | 41.8 | 8.9 |
| 0 1 −3 | 3.4431 | 25.86 | 2 | 118.2 | 4.9 | 53.2 | 13.9 |
| 2 −2 0 | 3.3203 | 26.83 | 2 | 87.7 | 2.5 | 32.6 | 4.8 |
| 1 0 −3 | 3.3186 | 26.84 | 2 | 206.5 | 13.9 | 18.4 | 1.6 |
| −2 1 2 | 3.2566 | 27.36 | 2 | 116.1 | 4.2 | 12.3 | 0.7 |
| 0 2 −3 | 3.2418 | 27.49 | 2 | 175.3 | 9.5 | 10.1 | 0.4 |
| 1 2 −3 | 3.2274 | 27.62 | 2 | 204.8 | 12.9 | 35.6 | 5.5 |
| 0 0 3 | 3.2074 | 27.79 | 2 | 175.9 | 9.4 | 40.8 | 7.1 |
| 2 −2 1 | 3.1787 | 28.05 | 2 | 133.1 | 5.2 | 15.5 | 1.0 |
| 1 2 1 | 3.1119 | 28.66 | 2 | 175.5 | 8.7 | 23.0 | 2.1 |
| −2 2 1 | 3.1002 | 28.77 | 2 | 124.5 | 4.4 | 16.0 | 1.0 |
| 0 3 0 | 3.0647 | 29.11 | 2 | 330.1 | 29.8 | 12.2 | 0.6 |
| 2 1 −3 | 3.0466 | 29.29 | 2 | 401.8 | 43.6 | 53.8 | 11.2 |
| 1 −3 0 | 3.0143 | 29.61 | 2 | 525.7 | 73.0 | 27.9 | 3.0 |
| 1 3 −2 | 2.9916 | 29.84 | 2 | 193.3 | 9.7 | 23.5 | 2.1 |
| 2 0 −3 | 2.9703 | 30.06 | 2 | 607.1 | 94.2 | 56.9 | 11.9 |
| 1 −1 3 | 2.9351 | 30.43 | 2 | 409.1 | 41.7 | 48.2 | 8.4 |
| 1 −3 2 | 2.9134 | 30.66 | 2 | 134.7 | 4.4 | 12.1 | 0.5 |
| 2 2 0 | 2.8901 | 30.92 | 2 | 382.9 | 35.3 | 51.2 | 9.2 |
| 1 −2 3 | 2.8484 | 31.38 | 2 | 569.6 | 75.6 | 49.9 | 8.5 |
| −1 1 3 | 2.8434 | 31.44 | 2 | 200.5 | 9.3 | 23.7 | 1.9 |
| 2 2 −3 | 2.8195 | 31.71 | 2 | 244.8 | 13.7 | 31.6 | 3.3 |
| 2 0 2 | 2.7849 | 32.11 | 2 | 138.5 | 4.3 | 17.0 | 0.9 |
| 0 3 −3 | 2.7776 | 32.20 | 2 | 208.8 | 9.6 | 27.5 | 2.4 |
| 3 0 0 | 2.7707 | 32.28 | 2 | 308.0 | 20.8 | 32.8 | 3.5 |
| 3 −1 0 | 2.7607 | 32.40 | 2 | 606.2 | 79.9 | 51.6 | 8.5 |
| 1 3 0 | 2.7543 | 32.48 | 2 | 302.9 | 19.9 | 45.4 | 6.6 |
| 1 0 3 | 2.7466 | 32.58 | 2 | 272.3 | 15.9 | 40.8 | 5.3 |
| 0 1 3 | 2.7346 | 32.72 | 2 | 268.3 | 15.3 | 32.7 | 3.4 |
| 1 3 −3 | 2.7309 | 32.77 | 2 | 281.3 | 16.8 | 38.8 | 4.7 |
| −1 3 1 | 2.6862 | 33.33 | 2 | 166.9 | 5.7 | 20.5 | 1.3 |
| 0 3 1 | 2.6542 | 33.74 | 2 | 166.2 | 5.5 | 23.7 | 1.7 |
| 2 −3 0 | 2.6481 | 33.82 | 2 | 257.4 | 13.1 | 45.7 | 6.2 |
| −2 1 3 | 2.6481 | 33.82 | 2 | 349.8 | 24.3 | 53.1 | 8.3 |
| −3 1 2 | 2.5897 | 34.61 | 2 | 147.7 | 4.1 | 25.3 | 1.8 |
| 2 3 −2 | 2.5640 | 34.97 | 2 | 216.1 | 8.6 | 30.7 | 2.6 |
| 3 1 0 | 2.5568 | 35.07 | 2 | 338.8 | 21.0 | 48.3 | 6.4 |
| 1 −3 3 | 2.5475 | 35.20 | 2 | 347.5 | 21.9 | 61.7 | 10.5 |
| 3 −2 0 | 2.5333 | 35.40 | 2 | 270.0 | 13.1 | 121.1 | 39.9 |
| 2 2 1 | 2.4930 | 36.00 | 2 | 182.3 | 5.8 | 22.2 | 1.3 |
| 3 1 −3 | 2.4780 | 36.22 | 2 | 266.6 | 12.1 | 30.0 | 2.3 |
| 3 0 −3 | 2.4631 | 36.45 | 2 | 139.5 | 3.3 | 104.2 | 28.0 |
| 0 4 −2 | 2.4496 | 36.66 | 2 | 170.5 | 4.8 | 22.8 | 1.3 |
| 2 3 −3 | 2.4433 | 36.75 | 2 | 338.3 | 18.9 | 98.9 | 24.8 |
| 1 1 3 | 2.4063 | 37.34 | 2 | 325.6 | 16.9 | 112.7 | 31.3 |
| 2 −1 3 | 2.3786 | 37.79 | 2 | 268.6 | 11.2 | 30.7 | 2.3 |
| −1 2 3 | 2.3555 | 38.18 | 2 | 231.7 | 8.2 | 29.2 | 2.0 |
| 2 −2 3 | 2.3550 | 38.18 | 2 | 124.6 | 2.4 | 91.4 | 19.8 |
| 3 2 −3 | 2.3279 | 38.65 | 2 | 190.8 | 5.4 | 39.0 | 3.5 |
| 2 3 0 | 2.3179 | 38.82 | 2 | 407.8 | 24.4 | 112.2 | 28.9 |
| 0 4 −3 | 2.3079 | 38.99 | 2 | 196.7 | 5.6 | 17.0 | 0.7 |
| 1 −4 0 | 2.2988 | 39.16 | 2 | 194.7 | 5.4 | 101.5 | 23.3 |
| 0 4 0 | 2.2986 | 39.16 | 2 | 209.8 | 6.3 | 33.8 | 2.6 |
| −3 1 3 | 2.2914 | 39.29 | 2 | 290.1 | 12.0 | 206.5 | 95.9 |
| 0 2 3 | 2.2710 | 39.66 | 2 | 377.5 | 19.9 | 127.7 | 36.0 |
| −2 2 3 | 2.2615 | 39.83 | 2 | 278.2 | 10.7 | 61.2 | 8.2 |
| 1 4 −3 | 2.2597 | 39.86 | 2 | 377.3 | 19.7 | 96.7 | 20.5 |
| 2 0 3 | 2.2538 | 39.97 | 2 | 224.0 | 6.9 | 42.4 | 3.9 |
| 0 3 2 | 2.2415 | 40.20 | 2 | 181.3 | 4.5 | 29.6 | 1.9 |
| 3 −3 0 | 2.2136 | 40.73 | 2 | 382.3 | 19.2 | 69.6 | 10.2 |
| 2 −3 3 | 2.1952 | 41.08 | 2 | 309.3 | 12.4 | 219.5 | 100.0 |
| 1 −4 3 | 2.1895 | 41.20 | 2 | 239.5 | 7.4 | 68.3 | 9.6 |
| 2 −4 0 | 2.1410 | 42.17 | 2 | 299.1 | 10.9 | 53.2 | 5.6 |
| 3 3 −2 | 2.1251 | 42.51 | 2 | 183.9 | 4.0 | 35.3 | 2.4 |
| 3 3 −3 | 2.0857 | 43.35 | 2 | 257.5 | 7.6 | 69.9 | 9.2 |
| 4 0 0 | 2.0780 | 43.52 | 2 | 184.8 | 3.9 | 30.9 | 1.8 |
| 2 4 −3 | 2.0722 | 43.65 | 2 | 177.9 | 3.6 | 175.6 | 57.5 |
| 1 2 3 | 2.0563 | 44.00 | 2 | 153.5 | 2.6 | 158.7 | 46.3 |
| 2 1 3 | 2.0386 | 44.40 | 2 | 276.5 | 8.3 | 36.7 | 2.4 |
| 4 −2 0 | 2.0005 | 45.29 | 2 | 214.4 | 4.8 | 49.3 | 4.3 |
| 4 1 0 | 1.9691 | 46.06 | 2 | 437.7 | 19.1 | 181.0 | 55.7 |
| −1 3 3 | 1.9595 | 46.30 | 2 | 179.9 | 3.2 | 64.3 | 7.0 |
| −4 1 3 | 1.9343 | 46.94 | 2 | 158.3 | 2.4 | 63.1 | 6.6 |
| 2 4 0 | 1.9028 | 47.76 | 2 | 234.3 | 5.1 | 96.2 | 14.8 |
| 0 3 3 | 1.8975 | 47.90 | 2 | 311.9 | 8.9 | 30.8 | 1.5 |
| 1 5 −3 | 1.8856 | 48.22 | 2 | 288.5 | 7.5 | 38.3 | 2.3 |
| 3 0 3 | 1.8566 | 49.03 | 2 | 214.1 | 4.0 | 36.6 | 2.1 |
| 1 −5 0 | 1.8503 | 49.20 | 2 | 350.1 | 10.5 | 154.1 | 36.1 |
| 0 5 0 | 1.8388 | 49.53 | 2 | 227.4 | 4.4 | 43.9 | 2.9 |
| −3 3 3 | 1.7883 | 51.03 | 2 | 443.6 | 15.6 | 44.0 | 2.8 |
| 2 −5 0 | 1.7751 | 51.44 | 2 | 114.1 | 1.0 | 97.8 | 13.5 |
| 1 2 −6 | 1.7751 | 51.44 | 2 | 735.3 | 42.0 | 243.6 | 83.8 |
| 4 3 −3 | 1.7645 | 51.77 | 2 | 287.4 | 6.3 | 76.4 | 8.2 |
| 2 2 −6 | 1.7507 | 52.21 | 2 | 76.5 | 0.4 | 55.1 | 4.2 |
| 2 −5 3 | 1.7331 | 52.78 | 2 | 452.9 | 15.0 | 50.7 | 3.5 |
| 3 1 3 | 1.7213 | 53.17 | 2 | 273.3 | 5.4 | 67.3 | 6.1 |
| 5 0 −3 | 1.6792 | 54.61 | 2 | 252.9 | 4.3 | 12.8 | 0.2 |
| 5 −1 0 | 1.6771 | 54.68 | 2 | 81.6 | 0.5 | 60.9 | 4.7 |
| 5 0 0 | 1.6624 | 55.21 | 2 | 173.1 | 2.0 | 75.0 | 7.1 |
| 4 −4 0 | 1.6602 | 55.29 | 2 | 361.6 | 8.6 | 55.9 | 3.9 |
| 3 4 0 | 1.6596 | 55.31 | 2 | 433.5 | 12.4 | 69.3 | 6.0 |
| −5 1 3 | 1.6373 | 56.13 | 2 | 392.4 | 9.8 | 30.0 | 1.1 |
| 4 −2 3 | 1.6196 | 56.80 | 2 | 283.9 | 5.0 | 23.8 | 0.7 |
| 0 4 3 | 1.6112 | 57.12 | 2 | 366.9 | 8.2 | 48.5 | 2.8 |
| 5 2 −3 | 1.6036 | 57.42 | 2 | 383.1 | 8.9 | 114.7 | 15.6 |
| 2 5 0 | 1.6015 | 57.50 | 2 | 389.9 | 9.2 | 88.5 | 9.2 |
| 1 6 −3 | 1.6006 | 57.53 | 2 | 378.7 | 8.6 | 57.1 | 3.8 |
| 4 −3 3 | 1.5788 | 58.41 | 2 | 383.9 | 8.6 | 24.6 | 0.7 |
| 4 0 3 | 1.5574 | 59.29 | 2 | 366.9 | 7.6 | 117.6 | 15.6 |
| 5 −3 0 | 1.5543 | 59.42 | 2 | 115.4 | 0.7 | 97.6 | 10.7 |
| −2 1 6 | 1.5483 | 59.67 | 2 | 348.9 | 6.8 | 33.3 | 1.2 |
| 1 −6 0 | 1.5456 | 59.78 | 2 | 450.1 | 11.2 | 80.2 | 7.2 |
| 4 1 −6 | 1.5244 | 60.70 | 2 | 413.0 | 9.1 | 42.4 | 2.0 |
| 0 5 −6 | 1.5115 | 61.28 | 2 | 355.6 | 6.6 | 17.9 | 0.3 |
| 5 3 −3 | 1.5051 | 61.57 | 2 | 191.4 | 1.9 | 63.9 | 4.3 |
| 4 0 −6 | 1.4852 | 62.48 | 2 | 181.4 | 1.6 | 84.2 | 7.4 |
| 4 3 −6 | 1.4821 | 62.63 | 2 | 285.5 | 4.1 | 39.0 | 1.6 |
| 4 1 3 | 1.4691 | 63.25 | 2 | 164.4 | 1.3 | 61.3 | 3.8 |
| 2 −3 6 | 1.4636 | 63.51 | 2 | 412.5 | 8.2 | 54.2 | 3.0 |
| 5 −4 0 | 1.4455 | 64.40 | 2 | 349.6 | 5.7 | 149.4 | 22.2 |
| 3 5 0 | 1.4428 | 64.54 | 2 | 151.6 | 1.1 | 107.7 | 11.5 |
| 2 −1 6 | 1.4352 | 64.92 | 2 | 264.6 | 3.2 | 72.5 | 5.2 |
| 2 −4 6 | 1.4242 | 65.49 | 2 | 133.5 | 0.8 | 111.9 | 12.2 |
| −2 2 6 | 1.4217 | 65.62 | 2 | 160.8 | 1.2 | 92.7 | 8.3 |
| 3 5 −6 | 1.4183 | 65.79 | 2 | 247.1 | 2.7 | 87.1 | 7.3 |
| −4 1 6 | 1.4141 | 66.01 | 2 | 282.1 | 3.5 | 65.8 | 4.2 |
| 1 1 6 | 1.4004 | 66.74 | 2 | 281.9 | 3.5 | 89.2 | 7.5 |
| 1 6 −6 | 1.3962 | 66.97 | 2 | 204.7 | 1.8 | 64.6 | 3.9 |
| 0 5 3 | 1.3916 | 67.22 | 2 | 243.9 | 2.5 | 90.8 | 7.7 |
| 5 4 −3 | 1.3898 | 67.32 | 2 | 345.7 | 5.1 | 62.6 | 3.7 |
| −3 2 6 | 1.3893 | 67.35 | 2 | 261.1 | 2.9 | 67.5 | 4.3 |
| 0 6 −6 | 1.3888 | 67.37 | 2 | 134.2 | 0.8 | 96.5 | 8.7 |
| 1 7 −3 | 1.3827 | 67.71 | 2 | 208.4 | 1.8 | 78.1 | 5.7 |
| −3 5 3 | 1.3741 | 68.19 | 2 | 307.8 | 3.9 | 35.3 | 1.1 |
| 4 2 3 | 1.3633 | 68.81 | 2 | 356.6 | 5.2 | 65.0 | 3.8 |
| 5 0 −6 | 1.3585 | 69.09 | 2 | 177.2 | 1.3 | 67.1 | 4.1 |

### Ordering F2-2

DFT's static cell, in P1, has a = 8.607, b = 9.876 and c = 10.641 Å, with α = 111.2°, β = 104.2° and γ = 91.9°. The thermal strain comes from the learned potential's phonons in twelve strained cells. To first order it is the elastic compliance times Σ E·γ/V, where E is a mode's energy with its zero-point part, γ its Grüneisen tensor and V the volume. At 300 K that gives 0.68%, 0.97% and 0.00% along a, b and c. The cell then has a = 8.666, b = 9.972 and c = 10.641 Å, with α = 111.0°, β = 104.2° and γ = 92.2°, which is 1.7% larger in volume. The fractional coordinates are left as DFT's.

#### Thermal motion

An atom of mass m has U = Σ E·e·e*/(m·ω²), averaged over the mesh's wave vectors and summed over the branches, where E is a mode's energy with its zero-point part and e the atom's part of its eigenvector. These come from the learned potential's harmonic phonons, on a mesh of 8×6×6. A finite mesh misses a little of the longest waves' motion. At 300 K the distinct sites have the following, in Å², with B = 8π²U for the mean.

| Element and Wyckoff letter | x | y | z | Least U | Middle | Greatest | Mean U | B |
| --- | --- | --- | --- | --- | --- | --- | --- | --- |
| O a | 0.6984 | 0.6534 | 0.8416 | 0.0053 | 0.0094 | 0.0131 | 0.0093 | 0.73 |
| O a | 0.2615 | 0.5128 | 0.7008 | 0.0076 | 0.0117 | 0.0134 | 0.0109 | 0.86 |
| O a | 0.6051 | 0.1708 | 0.4856 | 0.0092 | 0.0173 | 0.0227 | 0.0164 | 1.29 |
| O a | 0.9608 | 0.7139 | 0.7620 | 0.0072 | 0.0126 | 0.0176 | 0.0124 | 0.98 |
| O a | 0.3131 | 0.3010 | 0.4796 | 0.0054 | 0.0093 | 0.0138 | 0.0095 | 0.75 |
| O a | 0.0549 | 0.2708 | 0.5884 | 0.0080 | 0.0154 | 0.0178 | 0.0137 | 1.08 |
| O a | 0.5116 | 0.3699 | 0.7070 | 0.0052 | 0.0090 | 0.0153 | 0.0098 | 0.78 |
| O a | 0.7565 | 0.4410 | 0.6117 | 0.0077 | 0.0105 | 0.0134 | 0.0105 | 0.83 |
| O a | 0.5102 | 0.5941 | 0.6151 | 0.0052 | 0.0074 | 0.0114 | 0.0080 | 0.63 |
| O a | 0.2745 | 0.0857 | 0.5687 | 0.0075 | 0.0151 | 0.0168 | 0.0131 | 1.04 |
| O a | 0.7038 | 0.8659 | 0.7447 | 0.0089 | 0.0158 | 0.0195 | 0.0147 | 1.16 |
| O a | 0.4035 | 0.7873 | 0.8216 | 0.0093 | 0.0138 | 0.0170 | 0.0134 | 1.06 |
| O a | 0.6870 | 0.6571 | 0.1734 | 0.0054 | 0.0083 | 0.0132 | 0.0090 | 0.71 |
| O a | 0.2401 | 0.5452 | 0.0334 | 0.0075 | 0.0128 | 0.0219 | 0.0141 | 1.11 |
| O a | 0.6038 | 0.1701 | 0.8250 | 0.0111 | 0.0195 | 0.0231 | 0.0179 | 1.42 |
| O a | 0.9411 | 0.7324 | 0.0990 | 0.0068 | 0.0143 | 0.0151 | 0.0121 | 0.96 |
| O a | 0.3116 | 0.3071 | 0.8138 | 0.0053 | 0.0092 | 0.0133 | 0.0093 | 0.73 |
| O a | 0.0570 | 0.2812 | 0.9138 | 0.0090 | 0.0144 | 0.0160 | 0.0132 | 1.04 |
| O a | 0.4942 | 0.3738 | 0.0399 | 0.0053 | 0.0078 | 0.0145 | 0.0092 | 0.73 |
| O a | 0.7498 | 0.4416 | 0.9465 | 0.0076 | 0.0122 | 0.0187 | 0.0128 | 1.01 |
| O a | 0.4976 | 0.5983 | 0.9492 | 0.0050 | 0.0080 | 0.0131 | 0.0087 | 0.69 |
| O a | 0.2678 | 0.0849 | 0.8960 | 0.0085 | 0.0156 | 0.0168 | 0.0136 | 1.08 |
| O a | 0.6872 | 0.8748 | 0.0762 | 0.0100 | 0.0142 | 0.0181 | 0.0141 | 1.11 |
| O a | 0.4193 | 0.8032 | 0.1709 | 0.0104 | 0.0137 | 0.0173 | 0.0138 | 1.09 |
| O a | 0.7137 | 0.6556 | 0.5105 | 0.0054 | 0.0142 | 0.0201 | 0.0132 | 1.04 |
| O a | 0.2474 | 0.5241 | 0.3834 | 0.0084 | 0.0124 | 0.0287 | 0.0165 | 1.30 |
| O a | 0.5998 | 0.1780 | 0.1659 | 0.0100 | 0.0184 | 0.0208 | 0.0164 | 1.30 |
| O a | 0.9497 | 0.7259 | 0.4031 | 0.0069 | 0.0138 | 0.0191 | 0.0133 | 1.05 |
| O a | 0.2977 | 0.3103 | 0.1461 | 0.0053 | 0.0108 | 0.0155 | 0.0105 | 0.83 |
| O a | 0.0539 | 0.2693 | 0.2636 | 0.0088 | 0.0144 | 0.0193 | 0.0142 | 1.12 |
| O a | 0.5031 | 0.3794 | 0.3758 | 0.0051 | 0.0090 | 0.0130 | 0.0090 | 0.71 |
| O a | 0.7498 | 0.4478 | 0.2768 | 0.0078 | 0.0119 | 0.0186 | 0.0128 | 1.01 |
| O a | 0.4913 | 0.5949 | 0.2803 | 0.0052 | 0.0095 | 0.0122 | 0.0090 | 0.71 |
| O a | 0.2719 | 0.0837 | 0.2279 | 0.0081 | 0.0150 | 0.0169 | 0.0133 | 1.05 |
| O a | 0.6968 | 0.8721 | 0.4165 | 0.0093 | 0.0147 | 0.0184 | 0.0141 | 1.12 |
| O a | 0.4106 | 0.7896 | 0.4994 | 0.0098 | 0.0137 | 0.0222 | 0.0152 | 1.20 |
| K a | 0.0010 | 0.4892 | 0.1603 | 0.0098 | 0.0189 | 0.0221 | 0.0169 | 1.34 |
| K a | 0.0023 | 0.5043 | 0.5053 | 0.0101 | 0.0144 | 0.0216 | 0.0154 | 1.21 |
| V a | 0.5697 | 0.3415 | 0.5415 | 0.0053 | 0.0067 | 0.0082 | 0.0067 | 0.53 |
| V a | 0.2502 | 0.2719 | 0.6249 | 0.0054 | 0.0055 | 0.0094 | 0.0067 | 0.53 |
| V a | 0.4413 | 0.6160 | 0.7759 | 0.0049 | 0.0064 | 0.0084 | 0.0066 | 0.52 |
| V a | 0.7412 | 0.6977 | 0.6974 | 0.0058 | 0.0061 | 0.0086 | 0.0068 | 0.54 |
| V a | 0.5680 | 0.3408 | 0.8767 | 0.0054 | 0.0068 | 0.0100 | 0.0074 | 0.58 |
| V a | 0.2517 | 0.2698 | 0.9562 | 0.0053 | 0.0055 | 0.0112 | 0.0073 | 0.58 |
| V a | 0.4372 | 0.6285 | 0.1146 | 0.0050 | 0.0065 | 0.0102 | 0.0073 | 0.57 |
| V a | 0.7346 | 0.7096 | 0.0332 | 0.0055 | 0.0056 | 0.0101 | 0.0071 | 0.56 |
| V a | 0.5683 | 0.3499 | 0.2120 | 0.0050 | 0.0069 | 0.0090 | 0.0070 | 0.55 |
| V a | 0.2471 | 0.2682 | 0.2899 | 0.0053 | 0.0059 | 0.0105 | 0.0072 | 0.57 |
| V a | 0.4318 | 0.6137 | 0.4423 | 0.0047 | 0.0074 | 0.0100 | 0.0074 | 0.58 |
| V a | 0.7427 | 0.7052 | 0.3649 | 0.0056 | 0.0061 | 0.0093 | 0.0070 | 0.55 |
| Ag a | 0.4284 | 0.9589 | 0.7246 | 0.0122 | 0.0157 | 0.0340 | 0.0206 | 1.63 |
| Ag a | 0.4215 | 0.9623 | 0.0508 | 0.0128 | 0.0146 | 0.0255 | 0.0176 | 1.39 |
| Ag a | 0.4192 | 0.9612 | 0.3955 | 0.0125 | 0.0138 | 0.0228 | 0.0164 | 1.29 |
| Ag a | 0.9012 | 0.3768 | 0.7758 | 0.0098 | 0.0170 | 0.0272 | 0.0180 | 1.42 |
| Au a | 0.1067 | 0.6361 | 0.9026 | 0.0086 | 0.0111 | 0.0158 | 0.0118 | 0.94 |
| Au a | 0.1062 | 0.9047 | 0.8246 | 0.0078 | 0.0113 | 0.0181 | 0.0124 | 0.98 |
| Au a | 0.1048 | 0.9089 | 0.1668 | 0.0076 | 0.0115 | 0.0159 | 0.0117 | 0.92 |
| Au a | 0.1077 | 0.9077 | 0.4863 | 0.0075 | 0.0116 | 0.0186 | 0.0125 | 0.99 |
| Tl a | 0.8413 | 0.0830 | 0.3135 | 0.0169 | 0.0303 | 0.0389 | 0.0287 | 2.26 |
| Tl a | 0.8402 | 0.0541 | 0.6785 | 0.0146 | 0.0316 | 0.0603 | 0.0355 | 2.80 |

| T (K) | Mean U of O | Mean U of K | Mean U of V | Mean U of Ag | Mean U of Au | Mean U of Tl |
| --- | --- | --- | --- | --- | --- | --- |
| 0 | 0.0038 | 0.0036 | 0.0016 | 0.0023 | 0.0014 | 0.0024 |
| 100 | 0.0056 | 0.0062 | 0.0029 | 0.0064 | 0.0042 | 0.0109 |
| 200 | 0.0088 | 0.0110 | 0.0049 | 0.0122 | 0.0081 | 0.0215 |
| 300 | 0.0124 | 0.0161 | 0.0070 | 0.0182 | 0.0121 | 0.0321 |
| 400 | 0.0161 | 0.0213 | 0.0093 | 0.0241 | 0.0161 | 0.0428 |
| 600 | 0.0237 | 0.0318 | 0.0137 | 0.0361 | 0.0241 | 0.0641 |
| 900 | 0.0352 | 0.0475 | 0.0205 | 0.0541 | 0.0362 | 0.0961 |

#### The strongest X-ray line, worked through

For 0 1 0, d = 9.2171 Å, so 2θ = 9.59° and sin θ/λ = 0.0542 per Å. Each element's sum is over its atoms in the calculated cell of 60, and holds their phases and thermal factors.

| Element | f (electrons) | Sum, real part | Imaginary part |
| --- | --- | --- | --- |
| O | 7.76 | −7.108 | 0.416 |
| K | 18.09 | −1.988 | 0.041 |
| V | 22.09 | −5.080 | 0.547 |
| Ag | 46.00 | 2.188 | −0.033 |
| Au | 77.76 | 1.844 | −2.401 |
| Tl | 79.62 | 1.801 | 0.828 |

Adding f times each sum gives |F| = 212.6 electrons. The line's strength is |F|² times the number of equivalent reflections, 2, times the Lorentz and polarisation factor (1 + cos²2θ)/(sin²θ·cos θ) = 283.4. Neutrons have the same form without the factor 1 + cos²2θ.

#### Lines

From 2θ = 3.1° to 70°, 311 distinct reflections reach 1% of the strongest for X-rays or for neutrons. These are the 150 strongest. Reflections that overlap are listed apart.

| h k l | d (Å) | 2θ (°) | Equivalents | X-ray F (electrons) | X-ray strength (strongest = 100) | Neutron F (fm) | Neutron strength (strongest = 100) |
| --- | --- | --- | --- | --- | --- | --- | --- |
| 0 0 1 | 9.5405 | 9.26 | 2 | 71.2 | 12.0 | 7.6 | 2.0 |
| 0 1 0 | 9.2171 | 9.59 | 2 | 212.6 | 100.0 | 9.7 | 3.1 |
| 0 1 −1 | 8.4169 | 10.50 | 2 | 144.4 | 38.4 | 16.3 | 7.3 |
| 1 0 0 | 8.3169 | 10.63 | 2 | 129.9 | 30.3 | 19.8 | 10.5 |
| 1 0 −1 | 7.3668 | 12.00 | 2 | 133.2 | 24.9 | 13.4 | 3.8 |
| 1 −1 0 | 6.6558 | 13.29 | 2 | 120.8 | 16.7 | 16.9 | 4.9 |
| 1 1 0 | 5.7848 | 15.30 | 2 | 173.1 | 25.7 | 10.6 | 1.5 |
| 0 1 1 | 5.6434 | 15.69 | 2 | 109.2 | 9.7 | 9.7 | 1.2 |
| 1 −1 1 | 5.5959 | 15.82 | 2 | 149.5 | 17.9 | 15.7 | 3.0 |
| −1 1 1 | 5.3312 | 16.62 | 2 | 71.3 | 3.7 | 6.4 | 0.5 |
| 0 1 −2 | 5.1009 | 17.37 | 2 | 134.6 | 12.0 | 15.3 | 2.4 |
| 0 0 2 | 4.7703 | 18.59 | 2 | 135.4 | 10.6 | 16.2 | 2.3 |
| 1 0 −2 | 4.7475 | 18.68 | 2 | 210.2 | 25.2 | 24.4 | 5.2 |
| 0 2 0 | 4.6085 | 19.24 | 2 | 181.0 | 17.6 | 16.8 | 2.4 |
| 1 −2 0 | 4.2941 | 20.67 | 2 | 132.4 | 8.1 | 19.7 | 2.8 |
| 2 0 −1 | 4.2726 | 20.77 | 2 | 122.0 | 6.8 | 11.8 | 1.0 |
| 1 2 −1 | 4.2434 | 20.92 | 2 | 93.2 | 3.9 | 11.2 | 0.9 |
| 0 2 −2 | 4.2084 | 21.09 | 2 | 116.8 | 6.0 | 11.3 | 0.9 |
| 2 −1 0 | 4.0068 | 22.17 | 2 | 173.2 | 12.0 | 12.3 | 1.0 |
| 1 −1 2 | 3.9756 | 22.34 | 2 | 176.1 | 12.2 | 17.7 | 1.9 |
| 1 2 −2 | 3.9469 | 22.51 | 2 | 142.8 | 7.9 | 13.8 | 1.2 |
| 1 2 0 | 3.8111 | 23.32 | 2 | 217.8 | 17.1 | 9.3 | 0.5 |
| 0 1 2 | 3.7012 | 24.02 | 2 | 126.4 | 5.4 | 15.4 | 1.3 |
| 2 0 −2 | 3.6834 | 24.14 | 2 | 142.9 | 6.8 | 17.3 | 1.6 |
| 2 1 0 | 3.6059 | 24.67 | 2 | 168.9 | 9.1 | 17.1 | 1.5 |
| 1 1 −3 | 3.4968 | 25.45 | 2 | 80.8 | 2.0 | 41.5 | 8.3 |
| 0 1 −3 | 3.4356 | 25.91 | 2 | 109.9 | 3.5 | 52.6 | 13.0 |
| 2 −2 0 | 3.3279 | 26.77 | 2 | 82.3 | 1.8 | 32.1 | 4.5 |
| 1 0 −3 | 3.2918 | 27.07 | 2 | 183.8 | 8.9 | 17.1 | 1.3 |
| 0 2 −3 | 3.2597 | 27.34 | 2 | 161.6 | 6.7 | 10.8 | 0.5 |
| 1 2 −3 | 3.2474 | 27.44 | 2 | 163.1 | 6.8 | 30.6 | 3.9 |
| 0 0 3 | 3.1802 | 28.04 | 2 | 131.2 | 4.2 | 41.2 | 6.8 |
| 1 2 1 | 3.0988 | 28.79 | 2 | 172.0 | 6.8 | 23.0 | 2.0 |
| −2 2 1 | 3.0930 | 28.84 | 2 | 157.9 | 5.7 | 20.2 | 1.6 |
| 1 1 2 | 3.0839 | 28.93 | 2 | 140.9 | 4.5 | 19.6 | 1.5 |
| 0 3 0 | 3.0724 | 29.04 | 2 | 350.4 | 27.8 | 15.7 | 0.9 |
| 2 1 −3 | 3.0463 | 29.29 | 2 | 352.0 | 27.5 | 45.5 | 7.7 |
| 1 3 −2 | 3.0231 | 29.52 | 2 | 146.9 | 4.7 | 19.5 | 1.4 |
| 1 −3 0 | 3.0229 | 29.53 | 2 | 525.0 | 60.2 | 30.5 | 3.4 |
| 2 0 −3 | 2.9539 | 30.23 | 2 | 598.6 | 74.4 | 52.2 | 9.5 |
| 1 −3 2 | 2.9417 | 30.36 | 2 | 162.3 | 5.4 | 16.5 | 0.9 |
| 1 −1 3 | 2.9288 | 30.50 | 2 | 376.3 | 28.9 | 54.6 | 10.2 |
| 2 2 0 | 2.8924 | 30.89 | 2 | 367.1 | 26.7 | 50.5 | 8.6 |
| 1 −2 3 | 2.8594 | 31.26 | 2 | 563.2 | 61.3 | 49.0 | 7.9 |
| 2 2 −3 | 2.8346 | 31.54 | 2 | 296.9 | 16.7 | 41.1 | 5.5 |
| −1 1 3 | 2.8135 | 31.78 | 2 | 261.9 | 12.8 | 34.2 | 3.7 |
| 0 3 −3 | 2.8056 | 31.87 | 2 | 241.9 | 10.8 | 23.8 | 1.8 |
| 2 0 2 | 2.7752 | 32.23 | 2 | 143.7 | 3.7 | 17.8 | 1.0 |
| 3 0 0 | 2.7723 | 32.26 | 2 | 366.1 | 24.2 | 36.6 | 4.1 |
| 3 −1 0 | 2.7637 | 32.37 | 2 | 587.7 | 61.9 | 48.7 | 7.3 |
| 1 3 0 | 2.7591 | 32.42 | 2 | 298.8 | 15.9 | 45.8 | 6.4 |
| 1 3 −3 | 2.7586 | 32.43 | 2 | 335.4 | 20.1 | 39.3 | 4.7 |
| 1 0 3 | 2.7279 | 32.80 | 2 | 325.4 | 18.4 | 41.4 | 5.1 |
| 0 1 3 | 2.7059 | 33.08 | 2 | 304.2 | 15.8 | 42.1 | 5.2 |
| −1 3 1 | 2.6790 | 33.42 | 2 | 169.0 | 4.8 | 22.0 | 1.4 |
| 2 −3 0 | 2.6552 | 33.73 | 2 | 256.5 | 10.8 | 46.8 | 6.2 |
| 0 3 1 | 2.6458 | 33.85 | 2 | 166.1 | 4.5 | 27.1 | 2.1 |
| −2 1 3 | 2.6262 | 34.11 | 2 | 397.3 | 25.3 | 58.8 | 9.6 |
| 2 3 −2 | 2.5844 | 34.68 | 2 | 218.5 | 7.4 | 31.5 | 2.7 |
| −3 1 2 | 2.5816 | 34.72 | 2 | 157.3 | 3.8 | 28.1 | 2.1 |
| 1 −3 3 | 2.5685 | 34.90 | 2 | 363.9 | 20.1 | 54.1 | 7.8 |
| 3 1 0 | 2.5578 | 35.05 | 2 | 312.6 | 14.7 | 47.3 | 5.9 |
| 3 −2 0 | 2.5378 | 35.34 | 2 | 267.3 | 10.6 | 122.1 | 38.9 |
| 2 2 1 | 2.4858 | 36.10 | 2 | 188.0 | 5.0 | 22.8 | 1.3 |
| 3 1 −3 | 2.4796 | 36.20 | 2 | 201.2 | 5.7 | 25.2 | 1.6 |
| 0 4 −2 | 2.4758 | 36.26 | 2 | 198.8 | 5.5 | 22.9 | 1.3 |
| 2 3 −3 | 2.4641 | 36.43 | 2 | 334.8 | 15.5 | 92.6 | 21.2 |
| 3 0 −3 | 2.4556 | 36.56 | 2 | 151.9 | 3.2 | 106.4 | 27.8 |
| 1 1 3 | 2.3854 | 37.68 | 2 | 310.6 | 12.4 | 117.2 | 31.9 |
| 2 −1 3 | 2.3746 | 37.86 | 2 | 211.6 | 5.7 | 36.1 | 3.0 |
| 2 −2 3 | 2.3608 | 38.09 | 2 | 155.6 | 3.0 | 83.0 | 15.7 |
| 3 2 −3 | 2.3377 | 38.48 | 2 | 240.9 | 7.1 | 43.6 | 4.2 |
| −1 2 3 | 2.3318 | 38.58 | 2 | 188.0 | 4.3 | 27.6 | 1.7 |
| 2 3 0 | 2.3206 | 38.77 | 2 | 400.4 | 19.4 | 111.4 | 27.4 |
| 1 −4 0 | 2.3052 | 39.04 | 2 | 185.2 | 4.1 | 101.2 | 22.3 |
| 0 4 0 | 2.3043 | 39.06 | 2 | 218.9 | 5.7 | 35.4 | 2.7 |
| 1 4 −3 | 2.2849 | 39.40 | 2 | 346.6 | 14.0 | 97.3 | 20.2 |
| −3 1 3 | 2.2788 | 39.51 | 2 | 282.6 | 9.2 | 202.5 | 87.4 |
| 0 2 3 | 2.2484 | 40.07 | 2 | 364.5 | 14.9 | 123.9 | 31.9 |
| 2 0 3 | 2.2428 | 40.18 | 2 | 252.0 | 7.1 | 41.8 | 3.6 |
| −2 2 3 | 2.2421 | 40.19 | 2 | 224.7 | 5.6 | 61.3 | 7.8 |
| 3 −3 0 | 2.2186 | 40.63 | 2 | 381.0 | 15.8 | 67.2 | 9.1 |
| 1 −4 3 | 2.2119 | 40.76 | 2 | 192.0 | 4.0 | 66.5 | 8.9 |
| 2 −3 3 | 2.2084 | 40.83 | 2 | 321.2 | 11.1 | 223.1 | 100.0 |
| 2 −4 0 | 2.1470 | 42.05 | 2 | 304.9 | 9.4 | 49.5 | 4.7 |
| 3 3 −2 | 2.1372 | 42.25 | 2 | 197.1 | 3.9 | 39.4 | 2.9 |
| 3 3 −3 | 2.0994 | 43.05 | 2 | 231.0 | 5.1 | 72.5 | 9.6 |
| 2 4 −3 | 2.0921 | 43.21 | 2 | 171.5 | 2.8 | 177.0 | 56.9 |
| 4 0 0 | 2.0792 | 43.49 | 2 | 195.0 | 3.6 | 33.9 | 2.1 |
| 1 2 3 | 2.0386 | 44.40 | 2 | 159.7 | 2.3 | 151.5 | 39.8 |
| 2 1 3 | 2.0252 | 44.71 | 2 | 269.6 | 6.4 | 33.7 | 1.9 |
| 4 −2 0 | 2.0034 | 45.23 | 2 | 194.2 | 3.2 | 51.4 | 4.4 |
| 2 −4 3 | 1.9834 | 45.71 | 2 | 205.2 | 3.5 | 30.5 | 1.5 |
| 4 1 0 | 1.9699 | 46.04 | 2 | 421.6 | 14.6 | 177.7 | 51.4 |
| −1 3 3 | 1.9424 | 46.73 | 2 | 182.6 | 2.6 | 64.4 | 6.6 |
| −4 1 3 | 1.9279 | 47.10 | 2 | 162.6 | 2.1 | 63.4 | 6.3 |
| 4 2 −3 | 1.9229 | 47.23 | 2 | 220.7 | 3.8 | 26.9 | 1.1 |
| 1 5 −3 | 1.9062 | 47.67 | 2 | 280.3 | 6.0 | 41.9 | 2.7 |
| 2 4 0 | 1.9055 | 47.69 | 2 | 283.6 | 6.1 | 98.8 | 15.0 |
| 0 3 3 | 1.8811 | 48.35 | 2 | 283.5 | 5.9 | 24.9 | 0.9 |
| 1 −5 0 | 1.8555 | 49.06 | 2 | 345.0 | 8.5 | 151.8 | 33.6 |
| 2 −5 0 | 1.7802 | 51.28 | 2 | 120.3 | 0.9 | 96.8 | 12.7 |
| −3 3 3 | 1.7771 | 51.38 | 2 | 403.4 | 10.4 | 41.7 | 2.4 |
| 4 3 −3 | 1.7733 | 51.49 | 2 | 305.9 | 6.0 | 80.1 | 8.6 |
| 1 2 −6 | 1.7718 | 51.54 | 2 | 720.7 | 33.0 | 238.7 | 76.7 |
| 2 −5 3 | 1.7490 | 52.26 | 2 | 396.0 | 9.7 | 33.7 | 1.5 |
| 2 2 −6 | 1.7484 | 52.28 | 2 | 60.9 | 0.2 | 57.9 | 4.4 |
| 3 1 3 | 1.7130 | 53.45 | 2 | 293.9 | 5.1 | 67.9 | 5.9 |
| 5 −1 0 | 1.6786 | 54.63 | 2 | 70.6 | 0.3 | 58.2 | 4.2 |
| 4 −4 0 | 1.6640 | 55.15 | 2 | 384.0 | 8.0 | 53.6 | 3.5 |
| 5 0 0 | 1.6634 | 55.17 | 2 | 193.4 | 2.0 | 78.3 | 7.4 |
| 3 4 0 | 1.6614 | 55.25 | 2 | 461.5 | 11.6 | 74.2 | 6.6 |
| −5 1 3 | 1.6342 | 56.25 | 2 | 412.4 | 8.9 | 29.8 | 1.0 |
| 1 −6 3 | 1.6208 | 56.75 | 2 | 193.8 | 1.9 | 60.3 | 4.2 |
| 1 6 −3 | 1.6171 | 56.89 | 2 | 383.6 | 7.5 | 51.4 | 3.0 |
| 5 2 −3 | 1.6078 | 57.25 | 2 | 385.7 | 7.5 | 117.0 | 15.6 |
| 2 5 0 | 1.6041 | 57.40 | 2 | 333.2 | 5.5 | 80.8 | 7.4 |
| 0 4 3 | 1.5994 | 57.58 | 2 | 370.1 | 6.8 | 48.3 | 2.6 |
| 5 1 0 | 1.5983 | 57.63 | 2 | 267.3 | 3.5 | 44.9 | 2.3 |
| 4 −3 3 | 1.5837 | 58.21 | 2 | 397.2 | 7.6 | 34.7 | 1.3 |
| 5 −3 0 | 1.5569 | 59.31 | 2 | 138.6 | 0.9 | 94.9 | 9.7 |
| 3 2 3 | 1.5560 | 59.34 | 2 | 231.6 | 2.5 | 59.7 | 3.8 |
| 4 0 3 | 1.5534 | 59.45 | 2 | 364.9 | 6.1 | 114.1 | 14.0 |
| 1 −6 0 | 1.5499 | 59.60 | 2 | 413.1 | 7.8 | 78.9 | 6.7 |
| −2 1 6 | 1.5331 | 60.32 | 2 | 341.9 | 5.2 | 40.0 | 1.7 |
| 0 5 −6 | 1.5241 | 60.72 | 2 | 349.8 | 5.4 | 19.5 | 0.4 |
| 4 1 −6 | 1.5198 | 60.91 | 2 | 384.1 | 6.4 | 28.1 | 0.8 |
| 5 3 −3 | 1.5110 | 61.30 | 2 | 228.9 | 2.3 | 59.4 | 3.6 |
| 1 4 3 | 1.5058 | 61.54 | 2 | 289.5 | 3.6 | 50.9 | 2.6 |
| 4 0 −6 | 1.4770 | 62.87 | 2 | 174.9 | 1.2 | 79.5 | 6.2 |
| 2 −3 6 | 1.4649 | 63.45 | 2 | 386.8 | 6.0 | 53.8 | 2.8 |
| 4 1 3 | 1.4638 | 63.50 | 2 | 215.5 | 1.8 | 62.2 | 3.8 |
| 5 −4 0 | 1.4484 | 64.26 | 2 | 338.0 | 4.4 | 149.2 | 21.3 |
| 3 5 0 | 1.4446 | 64.45 | 2 | 113.3 | 0.5 | 113.3 | 12.2 |
| 3 5 −6 | 1.4298 | 65.20 | 2 | 245.1 | 2.3 | 93.8 | 8.2 |
| 2 −4 6 | 1.4297 | 65.20 | 2 | 119.9 | 0.5 | 113.0 | 12.0 |
| 2 −1 6 | 1.4283 | 65.27 | 2 | 240.8 | 2.2 | 69.4 | 4.5 |
| 1 6 −6 | 1.4108 | 66.19 | 2 | 214.6 | 1.7 | 70.1 | 4.5 |
| −2 2 6 | 1.4068 | 66.40 | 2 | 165.0 | 1.0 | 95.0 | 8.2 |
| −4 1 6 | 1.4038 | 66.56 | 2 | 286.3 | 2.9 | 70.1 | 4.5 |
| 0 6 −6 | 1.4028 | 66.61 | 2 | 106.2 | 0.4 | 85.5 | 6.6 |
| −6 1 3 | 1.4019 | 66.66 | 2 | 209.7 | 1.6 | 63.9 | 3.7 |
| 5 4 −3 | 1.3965 | 66.95 | 2 | 324.4 | 3.7 | 54.7 | 2.7 |
| 1 7 −3 | 1.3960 | 66.98 | 2 | 191.3 | 1.3 | 80.2 | 5.8 |
| 1 1 6 | 1.3876 | 67.44 | 2 | 256.3 | 2.3 | 79.0 | 5.6 |
| 0 5 3 | 1.3831 | 67.69 | 2 | 225.2 | 1.8 | 96.9 | 8.4 |
| −3 2 6 | 1.3760 | 68.09 | 2 | 264.1 | 2.4 | 74.4 | 4.9 |
| 4 2 3 | 1.3576 | 69.14 | 2 | 326.8 | 3.5 | 66.4 | 3.8 |
| 5 0 −6 | 1.3528 | 69.42 | 2 | 157.6 | 0.8 | 67.2 | 3.9 |
| 5 3 −6 | 1.3464 | 69.80 | 2 | 254.0 | 2.1 | 147.7 | 18.6 |

### Limits

As a test, six supercells were drawn from the harmonic phonons' own distribution of displacements, with zero-point motion. This is the rms force that the harmonic constants miss in them, as a share of the whole, at the first of 100, 300 and 600 K where it passes 40%. The test's supercell is smaller than the phonons', and has harmonic constants of its own. A large share need not shift an element's mean frequency much.

| T (K) | All atoms of ordering F2-1 | O | K | V | Ag | Au | Tl |
| --- | --- | --- | --- | --- | --- | --- | --- |
| 300 | 27% | 26% | 30% | 27% | 45% | 24% | 42% |

| T (K) | All atoms of ordering F2-2 | O | K | V | Ag | Au | Tl |
| --- | --- | --- | --- | --- | --- | --- | --- |
| 300 | 25% | 24% | 32% | 24% | 45% | 25% | 47% |

Texture, absorption, anomalous scattering and diffuse scattering are left out. Each ordering is periodic, so lines that come only from its order would be weaker, broader or absent in a disordered sample. With the force constants interpolated between the supercell's own wave vectors, ordering F2-1 has imaginary modes down to 0.05i THz, which are left out of any sum that meets them. At q = (0, 1/8, 0) in the conventional cell's reciprocal axes, interpolation gives 0.05i THz, and a supercell that holds that wave vector gives 0.19 THz. So that mode is an artefact of the interpolation. With the force constants interpolated between the supercell's own wave vectors, ordering F2-2 has imaginary modes down to 0.07i THz, which are left out of any sum that meets them. At q = (0, 1/8, 0) in the conventional cell's reciprocal axes, interpolation gives 0.07i THz, and a supercell that holds that wave vector gives 0.19 THz. So that mode is an artefact of the interpolation. For Ag in ordering F2-1 45% of the rms force isn't harmonic at 300 K, so that element's motion is rough from there. For Tl in ordering F2-2 47% of the rms force isn't harmonic at 300 K, so that element's motion is rough from there. No separate long-range electric term is added to the phonons, so the splitting of longitudinal from transverse optical modes is missing at Γ and rough near it.

## Local structure and the atoms' vibrations of polymorph F2

The phonons here are calculated in the learned interatomic potential that was used for the structure search.

Total scattering and X-ray absorption fine structure see distances between atoms, blurred by vibration. Neighbours tend to move together, so the blur is less than their separate motions would give. For two atoms joined by the unit vector d, the mean square relative displacement is σ² = d·U₁·d + d·U₂·d − 2⟨(d·u₁)(d·u₂)⟩, where U is an atom's own mean square displacement and the last term is summed over all the phonons with their phases.

Polymorph F2 is an ensemble of orderings. This covers ordering F2-1 (P1, 60 atoms) and ordering F2-2 (P1, 60 atoms), which stand for 94% and 6% of its weight at 300 K, each for itself and for any uncalculated orderings that are assigned to it.

### Ordering F2-1

The phonons are the learned potential's, from a supercell of 3180 atoms and a mesh of 8×6×6 wave vectors. Distances are those of its static structure, with no thermal expansion.

#### Near contacts

Each row is a set of contacts that symmetry makes equal, in the first shell of its two elements. Two elements are listed if their shortest distance is within 1.25 times the larger of their nearest-neighbour distances. A shell ends at the widest gap in their distances that begins within 1.35 times the shortest. σ² is in Å². The last column is the share of the two atoms' separate motion at 300 K that their moving together removes.

| Pair | Length (Å) | In the primitive cell | σ² at 20 K | σ² at 100 K | σ² at 200 K | σ² at 300 K | σ² at 450 K | σ² at 600 K | Correlation |
| --- | --- | --- | --- | --- | --- | --- | --- | --- | --- |
| K–O | 2.616 | 1 | 0.0049 | 0.0056 | 0.0079 | 0.0107 | 0.0152 | 0.0198 | 48% |
| K–O | 2.617 | 1 | 0.0050 | 0.0056 | 0.0078 | 0.0104 | 0.0148 | 0.0193 | 48% |
| K–O | 2.675 | 1 | 0.0053 | 0.0061 | 0.0086 | 0.0117 | 0.0167 | 0.0218 | 42% |
| K–O | 2.696 | 1 | 0.0055 | 0.0064 | 0.0093 | 0.0128 | 0.0183 | 0.0239 | 42% |
| K–O | 2.728 | 1 | 0.0061 | 0.0075 | 0.0111 | 0.0153 | 0.0220 | 0.0289 | 45% |
| K–O | 2.732 | 1 | 0.0062 | 0.0079 | 0.0119 | 0.0166 | 0.0240 | 0.0315 | 45% |
| K–O | 2.773 | 1 | 0.0069 | 0.0086 | 0.0131 | 0.0184 | 0.0266 | 0.0350 | 39% |
| K–O | 2.820 | 1 | 0.0067 | 0.0087 | 0.0135 | 0.0190 | 0.0275 | 0.0363 | 29% |
| K–O | 2.821 | 1 | 0.0067 | 0.0089 | 0.0142 | 0.0200 | 0.0291 | 0.0384 | 27% |
| K–O | 2.824 | 1 | 0.0073 | 0.0095 | 0.0150 | 0.0211 | 0.0307 | 0.0405 | 36% |
| K–O | 2.829 | 1 | 0.0073 | 0.0093 | 0.0144 | 0.0203 | 0.0294 | 0.0388 | 33% |
| K–O | 2.836 | 1 | 0.0069 | 0.0091 | 0.0144 | 0.0203 | 0.0295 | 0.0389 | 25% |
| K–O | 2.857 | 1 | 0.0070 | 0.0094 | 0.0150 | 0.0212 | 0.0309 | 0.0407 | 22% |
| K–O | 2.947 | 1 | 0.0081 | 0.0111 | 0.0179 | 0.0256 | 0.0374 | 0.0494 | 25% |
| K–O | 2.951 | 1 | 0.0086 | 0.0121 | 0.0199 | 0.0285 | 0.0418 | 0.0553 | 19% |
| K–O | 2.965 | 1 | 0.0086 | 0.0129 | 0.0216 | 0.0310 | 0.0456 | 0.0604 | 19% |
| K–O | 2.998 | 1 | 0.0071 | 0.0094 | 0.0146 | 0.0206 | 0.0300 | 0.0396 | 21% |
| K–O | 3.102 | 1 | 0.0086 | 0.0122 | 0.0201 | 0.0288 | 0.0423 | 0.0559 | 13% |
| K–O | 3.164 | 1 | 0.0071 | 0.0098 | 0.0155 | 0.0220 | 0.0321 | 0.0423 | 17% |
| K–O | 3.463 | 1 | 0.0070 | 0.0094 | 0.0149 | 0.0210 | 0.0305 | 0.0403 | 18% |
| V–O | 1.619 | 1 | 0.0015 | 0.0015 | 0.0015 | 0.0016 | 0.0017 | 0.0020 | 91% |
| V–O | 1.619 | 1 | 0.0015 | 0.0015 | 0.0015 | 0.0016 | 0.0017 | 0.0019 | 91% |
| V–O | 1.620 | 1 | 0.0015 | 0.0015 | 0.0015 | 0.0016 | 0.0017 | 0.0020 | 92% |
| V–O | 1.623 | 1 | 0.0015 | 0.0015 | 0.0015 | 0.0016 | 0.0017 | 0.0020 | 90% |
| V–O | 1.628 | 1 | 0.0015 | 0.0015 | 0.0016 | 0.0016 | 0.0018 | 0.0020 | 91% |
| V–O | 1.629 | 1 | 0.0015 | 0.0015 | 0.0015 | 0.0016 | 0.0018 | 0.0020 | 90% |
| V–O | 1.642 | 1 | 0.0016 | 0.0016 | 0.0016 | 0.0016 | 0.0018 | 0.0020 | 91% |
| V–O | 1.642 | 1 | 0.0016 | 0.0016 | 0.0016 | 0.0016 | 0.0018 | 0.0021 | 90% |
| V–O | 1.643 | 1 | 0.0016 | 0.0016 | 0.0016 | 0.0017 | 0.0019 | 0.0021 | 90% |
| V–O | 1.644 | 1 | 0.0016 | 0.0016 | 0.0016 | 0.0017 | 0.0019 | 0.0021 | 92% |
| V–O | 1.650 | 1 | 0.0016 | 0.0016 | 0.0016 | 0.0017 | 0.0018 | 0.0021 | 91% |
| V–O | 1.650 | 1 | 0.0016 | 0.0016 | 0.0016 | 0.0017 | 0.0018 | 0.0021 | 91% |
| V–O | 1.661 | 1 | 0.0017 | 0.0017 | 0.0017 | 0.0018 | 0.0021 | 0.0024 | 88% |
| V–O | 1.669 | 1 | 0.0017 | 0.0017 | 0.0017 | 0.0018 | 0.0021 | 0.0024 | 88% |
| V–O | 1.671 | 1 | 0.0017 | 0.0017 | 0.0018 | 0.0019 | 0.0021 | 0.0025 | 87% |
| V–O | 1.693 | 1 | 0.0018 | 0.0018 | 0.0018 | 0.0019 | 0.0022 | 0.0026 | 88% |
| V–O | 1.693 | 1 | 0.0018 | 0.0018 | 0.0018 | 0.0019 | 0.0022 | 0.0025 | 87% |
| V–O | 1.724 | 1 | 0.0019 | 0.0020 | 0.0020 | 0.0022 | 0.0026 | 0.0031 | 87% |
| V–O | 1.727 | 1 | 0.0018 | 0.0018 | 0.0019 | 0.0020 | 0.0023 | 0.0026 | 87% |
| V–O | 1.741 | 1 | 0.0019 | 0.0019 | 0.0020 | 0.0021 | 0.0025 | 0.0029 | 86% |
| V–O | 1.750 | 1 | 0.0020 | 0.0021 | 0.0022 | 0.0024 | 0.0028 | 0.0034 | 86% |
| V–O | 1.756 | 1 | 0.0021 | 0.0021 | 0.0022 | 0.0024 | 0.0029 | 0.0034 | 86% |
| V–O | 1.758 | 1 | 0.0021 | 0.0021 | 0.0022 | 0.0024 | 0.0028 | 0.0034 | 84% |
| V–O | 1.769 | 1 | 0.0021 | 0.0021 | 0.0022 | 0.0023 | 0.0028 | 0.0033 | 85% |
| V–O | 1.846 | 1 | 0.0028 | 0.0030 | 0.0036 | 0.0044 | 0.0058 | 0.0073 | 62% |
| V–O | 1.853 | 1 | 0.0026 | 0.0027 | 0.0030 | 0.0036 | 0.0046 | 0.0058 | 69% |
| V–O | 1.854 | 1 | 0.0025 | 0.0025 | 0.0028 | 0.0033 | 0.0042 | 0.0052 | 71% |
| V–O | 1.857 | 1 | 0.0026 | 0.0026 | 0.0030 | 0.0035 | 0.0045 | 0.0056 | 68% |
| V–O | 1.857 | 1 | 0.0026 | 0.0027 | 0.0031 | 0.0037 | 0.0048 | 0.0060 | 66% |
| V–O | 1.866 | 1 | 0.0025 | 0.0026 | 0.0029 | 0.0034 | 0.0044 | 0.0054 | 70% |
| V–O | 1.868 | 1 | 0.0026 | 0.0027 | 0.0030 | 0.0036 | 0.0046 | 0.0057 | 68% |
| V–O | 1.872 | 1 | 0.0025 | 0.0026 | 0.0029 | 0.0034 | 0.0044 | 0.0054 | 68% |
| V–O | 1.873 | 1 | 0.0026 | 0.0027 | 0.0031 | 0.0037 | 0.0048 | 0.0059 | 67% |
| V–O | 1.876 | 1 | 0.0024 | 0.0025 | 0.0027 | 0.0031 | 0.0039 | 0.0049 | 71% |
| V–O | 1.878 | 1 | 0.0024 | 0.0024 | 0.0026 | 0.0030 | 0.0038 | 0.0047 | 71% |
| V–O | 1.878 | 1 | 0.0027 | 0.0028 | 0.0033 | 0.0039 | 0.0051 | 0.0065 | 67% |
| V–O | 1.880 | 1 | 0.0026 | 0.0027 | 0.0031 | 0.0036 | 0.0047 | 0.0058 | 68% |
| V–O | 1.885 | 1 | 0.0028 | 0.0030 | 0.0035 | 0.0043 | 0.0056 | 0.0071 | 61% |
| V–O | 1.886 | 1 | 0.0026 | 0.0027 | 0.0030 | 0.0036 | 0.0046 | 0.0058 | 69% |
| V–O | 1.886 | 1 | 0.0024 | 0.0025 | 0.0028 | 0.0032 | 0.0041 | 0.0050 | 70% |
| V–O | 1.889 | 1 | 0.0023 | 0.0024 | 0.0026 | 0.0030 | 0.0037 | 0.0045 | 71% |
| V–O | 1.891 | 1 | 0.0026 | 0.0027 | 0.0031 | 0.0037 | 0.0047 | 0.0059 | 68% |
| V–O | 1.895 | 1 | 0.0024 | 0.0025 | 0.0027 | 0.0031 | 0.0039 | 0.0048 | 71% |
| V–O | 1.896 | 1 | 0.0024 | 0.0025 | 0.0027 | 0.0031 | 0.0040 | 0.0049 | 71% |
| V–O | 1.899 | 1 | 0.0024 | 0.0025 | 0.0027 | 0.0031 | 0.0039 | 0.0049 | 72% |
| V–O | 1.901 | 1 | 0.0024 | 0.0025 | 0.0027 | 0.0031 | 0.0039 | 0.0048 | 72% |
| V–O | 1.906 | 1 | 0.0025 | 0.0025 | 0.0028 | 0.0032 | 0.0041 | 0.0050 | 71% |
| V–O | 1.927 | 1 | 0.0025 | 0.0026 | 0.0029 | 0.0033 | 0.0042 | 0.0052 | 71% |
| Ag–O | 2.289 | 1 | 0.0042 | 0.0049 | 0.0068 | 0.0092 | 0.0130 | 0.0170 | 59% |
| Ag–O | 2.307 | 1 | 0.0042 | 0.0050 | 0.0070 | 0.0095 | 0.0135 | 0.0177 | 60% |
| Ag–O | 2.313 | 1 | 0.0041 | 0.0050 | 0.0073 | 0.0100 | 0.0142 | 0.0186 | 59% |
| Ag–O | 2.318 | 1 | 0.0042 | 0.0051 | 0.0075 | 0.0103 | 0.0148 | 0.0194 | 73% |
| Ag–O | 2.324 | 1 | 0.0044 | 0.0055 | 0.0082 | 0.0112 | 0.0161 | 0.0212 | 69% |
| Ag–O | 2.374 | 1 | 0.0046 | 0.0059 | 0.0090 | 0.0125 | 0.0180 | 0.0236 | 50% |
| Ag–O | 2.383 | 1 | 0.0046 | 0.0059 | 0.0090 | 0.0125 | 0.0180 | 0.0237 | 50% |
| Ag–O | 2.385 | 1 | 0.0048 | 0.0064 | 0.0099 | 0.0138 | 0.0200 | 0.0263 | 57% |
| Ag–O | 2.388 | 1 | 0.0048 | 0.0062 | 0.0095 | 0.0133 | 0.0192 | 0.0253 | 52% |
| Ag–O | 2.416 | 1 | 0.0051 | 0.0070 | 0.0110 | 0.0155 | 0.0225 | 0.0296 | 45% |
| Ag–O | 2.463 | 1 | 0.0053 | 0.0070 | 0.0109 | 0.0153 | 0.0222 | 0.0293 | 48% |
| Ag–O | 2.470 | 1 | 0.0051 | 0.0069 | 0.0107 | 0.0150 | 0.0217 | 0.0285 | 49% |
| Ag–O | 2.484 | 1 | 0.0057 | 0.0086 | 0.0142 | 0.0202 | 0.0296 | 0.0392 | 37% |
| Ag–O | 2.534 | 1 | 0.0056 | 0.0077 | 0.0122 | 0.0173 | 0.0252 | 0.0333 | 41% |
| Ag–O | 2.543 | 1 | 0.0054 | 0.0075 | 0.0119 | 0.0168 | 0.0244 | 0.0322 | 40% |
| Ag–O | 2.552 | 1 | 0.0059 | 0.0090 | 0.0148 | 0.0212 | 0.0310 | 0.0410 | 38% |
| Ag–O | 2.581 | 1 | 0.0059 | 0.0099 | 0.0169 | 0.0244 | 0.0359 | 0.0476 | 35% |
| Ag–O | 2.603 | 1 | 0.0062 | 0.0103 | 0.0176 | 0.0254 | 0.0373 | 0.0494 | 26% |
| Ag–O | 2.606 | 1 | 0.0076 | 0.0131 | 0.0228 | 0.0331 | 0.0489 | 0.0648 | 18% |
| Ag–O | 2.614 | 1 | 0.0063 | 0.0110 | 0.0191 | 0.0277 | 0.0408 | 0.0541 | 26% |
| Ag–O | 2.626 | 1 | 0.0068 | 0.0111 | 0.0189 | 0.0273 | 0.0402 | 0.0532 | 35% |
| Ag–O | 2.655 | 1 | 0.0068 | 0.0111 | 0.0190 | 0.0274 | 0.0404 | 0.0534 | 28% |
| Au–O | 1.984 | 1 | 0.0020 | 0.0020 | 0.0022 | 0.0025 | 0.0031 | 0.0038 | 85% |
| Au–O | 1.985 | 1 | 0.0020 | 0.0020 | 0.0022 | 0.0025 | 0.0031 | 0.0038 | 85% |
| Au–O | 1.987 | 1 | 0.0020 | 0.0020 | 0.0022 | 0.0026 | 0.0032 | 0.0040 | 83% |
| Au–O | 1.991 | 1 | 0.0020 | 0.0020 | 0.0022 | 0.0025 | 0.0031 | 0.0038 | 84% |
| Au–O | 1.995 | 1 | 0.0021 | 0.0021 | 0.0023 | 0.0026 | 0.0033 | 0.0040 | 84% |
| Au–O | 2.001 | 1 | 0.0021 | 0.0021 | 0.0023 | 0.0026 | 0.0033 | 0.0041 | 84% |
| Au–O | 2.033 | 1 | 0.0023 | 0.0024 | 0.0026 | 0.0031 | 0.0040 | 0.0050 | 83% |
| Au–O | 2.048 | 1 | 0.0024 | 0.0025 | 0.0030 | 0.0036 | 0.0048 | 0.0061 | 80% |
| Tl–O | 2.585 | 1 | 0.0048 | 0.0072 | 0.0116 | 0.0164 | 0.0240 | 0.0316 | 56% |
| Tl–O | 2.618 | 1 | 0.0047 | 0.0068 | 0.0108 | 0.0153 | 0.0222 | 0.0293 | 48% |
| Tl–O | 2.681 | 1 | 0.0059 | 0.0101 | 0.0173 | 0.0250 | 0.0368 | 0.0487 | 48% |
| Tl–O | 2.716 | 1 | 0.0057 | 0.0093 | 0.0157 | 0.0225 | 0.0330 | 0.0437 | 39% |
| Tl–O | 2.786 | 1 | 0.0058 | 0.0110 | 0.0193 | 0.0280 | 0.0413 | 0.0547 | 32% |
| Tl–O | 2.833 | 1 | 0.0049 | 0.0081 | 0.0134 | 0.0191 | 0.0280 | 0.0369 | 31% |
| Tl–O | 2.848 | 1 | 0.0081 | 0.0195 | 0.0360 | 0.0530 | 0.0789 | 0.1048 | 14% |
| Tl–O | 2.857 | 1 | 0.0053 | 0.0089 | 0.0150 | 0.0215 | 0.0316 | 0.0418 | 24% |
| Tl–O | 2.993 | 1 | 0.0072 | 0.0144 | 0.0258 | 0.0377 | 0.0559 | 0.0742 | 17% |
| Tl–O | 3.001 | 1 | 0.0066 | 0.0126 | 0.0222 | 0.0323 | 0.0477 | 0.0633 | 12% |
| Tl–O | 3.125 | 1 | 0.0085 | 0.0192 | 0.0353 | 0.0519 | 0.0772 | 0.1026 | 5% |
| Tl–O | 3.405 | 1 | 0.0076 | 0.0168 | 0.0304 | 0.0447 | 0.0663 | 0.0880 | −2% |
| Ag–Au | 2.828 | 1 | 0.0025 | 0.0043 | 0.0077 | 0.0114 | 0.0169 | 0.0224 | 67% |
| Ag–Au | 2.996 | 1 | 0.0030 | 0.0062 | 0.0116 | 0.0172 | 0.0257 | 0.0341 | 44% |
| Ag–Au | 3.006 | 1 | 0.0031 | 0.0064 | 0.0119 | 0.0176 | 0.0262 | 0.0349 | 44% |
| Ag–Au | 3.057 | 1 | 0.0027 | 0.0055 | 0.0102 | 0.0150 | 0.0224 | 0.0298 | 42% |
| Ag–Au | 3.062 | 1 | 0.0034 | 0.0075 | 0.0141 | 0.0209 | 0.0311 | 0.0414 | 41% |
| Ag–Au | 3.062 | 1 | 0.0036 | 0.0082 | 0.0155 | 0.0231 | 0.0344 | 0.0458 | 37% |
| Ag–Au | 3.148 | 1 | 0.0034 | 0.0075 | 0.0141 | 0.0209 | 0.0312 | 0.0415 | 33% |
| Ag–Au | 3.224 | 1 | 0.0039 | 0.0097 | 0.0185 | 0.0276 | 0.0412 | 0.0548 | 27% |
| Ag–Au | 3.237 | 1 | 0.0040 | 0.0098 | 0.0188 | 0.0280 | 0.0419 | 0.0557 | 24% |
| Tl–Au | 2.943 | 1 | 0.0019 | 0.0037 | 0.0068 | 0.0100 | 0.0149 | 0.0198 | 62% |
| Tl–Au | 3.096 | 1 | 0.0029 | 0.0075 | 0.0144 | 0.0214 | 0.0320 | 0.0426 | 38% |
| Tl–Au | 3.308 | 1 | 0.0045 | 0.0145 | 0.0285 | 0.0425 | 0.0637 | 0.0848 | 11% |
| Tl–Au | 3.518 | 1 | 0.0052 | 0.0181 | 0.0356 | 0.0532 | 0.0796 | 0.1061 | 10% |
| Tl–Au | 3.518 | 1 | 0.0044 | 0.0140 | 0.0274 | 0.0409 | 0.0613 | 0.0817 | 9% |

Where a shell is narrow, a measurement sees its thermal σ² and the static variance of its lengths added together. By kind, and split at any gap of over 0.2 Å, these are:

| Pair | Contacts in the primitive cell | Mean length (Å) | Static variance (Å²) | Thermal σ² at 20 K (Å²) | At 300 K | Range of lengths (Å) | Range of σ² at 300 K |
| --- | --- | --- | --- | --- | --- | --- | --- |
| K–O from 2.62 Å | 19 | 2.840 | 0.0219 | 0.0068 | 0.0197 | 2.616 to 3.164 | 0.0104 to 0.0310 |
| K–O from 3.46 Å | 1 | 3.463 | 0.0000 | 0.0070 | 0.0210 | 3.463 to 3.463 | 0.0210 to 0.0210 |
| V–O | 48 | 1.778 | 0.0118 | 0.0021 | 0.0027 | 1.619 to 1.927 | 0.0016 to 0.0044 |
| Ag–O | 22 | 2.465 | 0.0139 | 0.0053 | 0.0177 | 2.289 to 2.655 | 0.0092 to 0.0331 |
| Au–O | 8 | 2.003 | 0.0005 | 0.0021 | 0.0027 | 1.984 to 2.048 | 0.0025 to 0.0036 |
| Tl–O from 2.58 Å | 11 | 2.822 | 0.0259 | 0.0061 | 0.0293 | 2.585 to 3.125 | 0.0153 to 0.0530 |
| Tl–O from 3.40 Å | 1 | 3.405 | 0.0000 | 0.0076 | 0.0447 | 3.405 to 3.405 | 0.0447 to 0.0447 |
| Ag–Au | 9 | 3.069 | 0.0140 | 0.0033 | 0.0202 | 2.828 to 3.237 | 0.0114 to 0.0280 |
| Tl–Au from 2.94 Å | 2 | 3.019 | 0.0059 | 0.0024 | 0.0157 | 2.943 to 3.096 | 0.0100 to 0.0214 |
| Tl–Au from 3.31 Å | 1 | 3.308 | 0.0000 | 0.0045 | 0.0425 | 3.308 to 3.308 | 0.0425 to 0.0425 |
| Tl–Au from 3.52 Å | 2 | 3.518 | 0.0000 | 0.0048 | 0.0471 | 3.518 to 3.518 | 0.0409 to 0.0532 |

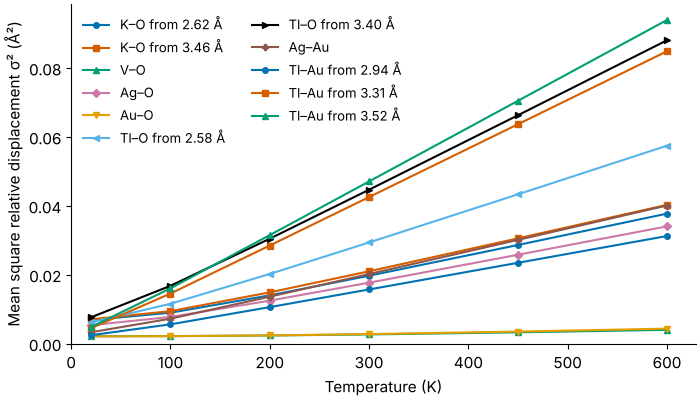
The mean σ² of each kind of near contact in ordering F2-1. A stiff bond has a small value that rises slowly.

#### Pair distribution

Every pair within 13.5 Å adds a Gaussian of variance σ² at its distance. With ρᵢⱼ(r) the pairs of two elements per Å and per atom, each counted from both of its atoms, ρ the atoms per Å³ and w an element's weight, G(r) = Σ wᵢ·wⱼ·ρᵢⱼ(r)/(⟨w⟩²·r) − 4πr·ρ. Here ρ = 1/13.610. For X-rays w is taken as the atomic number, and for neutrons it is the natural element's scattering length in pymatgen's table. That length is negative for V, whose pairs with the other elements give negative peaks. At 300 K, in 1/Å²:

| r (Å) | X-rays | neutrons |
| --- | --- | --- |
| 1.20 | −1.11 | −1.11 |
| 1.30 | −1.20 | −1.20 |
| 1.40 | −1.29 | −1.29 |
| 1.50 | −1.38 | −1.39 |
| 1.60 | −0.67 | −1.67 |
| 1.70 | −0.67 | −1.79 |
| 1.80 | −0.91 | −1.84 |
| 1.90 | −0.40 | −1.66 |
| 2.00 | −0.15 | −0.03 |
| 2.10 | −1.27 | −1.54 |
| 2.20 | −1.53 | −1.65 |
| 2.30 | −1.35 | −0.88 |
| 2.40 | −1.24 | 0.16 |
| 2.50 | −1.29 | 0.61 |
| 2.60 | −1.10 | 3.04 |
| 2.70 | −0.72 | 5.48 |
| 2.80 | −0.30 | 4.21 |
| 2.90 | 0.34 | 1.73 |
| 3.00 | 0.94 | 0.26 |
| 3.10 | 1.13 | −0.54 |
| 3.20 | 0.80 | −0.94 |
| 3.30 | 1.28 | −0.96 |
| 3.40 | 2.07 | −0.82 |
| 3.50 | 2.17 | −0.33 |
| 3.60 | 2.33 | 0.03 |
| 3.70 | 1.79 | −0.68 |
| 3.80 | 1.32 | −1.24 |
| 3.90 | 0.79 | −1.32 |
| 4.00 | 0.53 | −0.93 |
| 4.10 | 0.50 | −0.74 |
| 4.20 | 0.05 | −0.60 |
| 4.30 | −0.96 | −0.47 |
| 4.40 | −1.83 | −0.24 |
| 4.50 | −2.16 | 0.30 |
| 4.60 | −2.04 | 0.69 |
| 4.70 | −1.62 | 0.55 |
| 4.80 | −1.01 | 0.38 |
| 4.90 | −0.43 | 0.43 |
| 5.00 | −0.10 | 0.67 |
| 5.10 | −0.17 | 1.01 |
| 5.20 | −0.46 | 0.91 |
| 5.30 | −0.64 | 0.39 |
| 5.40 | −0.66 | −0.08 |
| 5.50 | −0.91 | −0.24 |
| 5.60 | −1.09 | 0.08 |
| 5.70 | −0.95 | 0.39 |
| 5.80 | −0.34 | 0.28 |
| 5.90 | 0.79 | −0.13 |
| 6.00 | 1.94 | −0.41 |
| 6.10 | 2.29 | −0.54 |
| 6.20 | 1.82 | −0.72 |
| 6.30 | 1.23 | −0.78 |
| 6.40 | 0.48 | −0.79 |
| 6.50 | −0.35 | −0.94 |
| 6.60 | −0.69 | −0.99 |
| 6.70 | −0.60 | −0.70 |
| 6.80 | −0.26 | −0.13 |
| 6.90 | 0.27 | 0.42 |
| 7.00 | 0.81 | 0.79 |
| 7.10 | 1.27 | 0.97 |
| 7.20 | 1.24 | 0.60 |
| 7.30 | 0.58 | −0.05 |
| 7.40 | −0.10 | −0.21 |
| 7.50 | −0.72 | 0.17 |
| 7.60 | −1.23 | 0.96 |
| 7.70 | −1.35 | 1.70 |
| 7.80 | −1.18 | 1.70 |
| 7.90 | −0.92 | 1.10 |
| 8.00 | −0.86 | 0.32 |

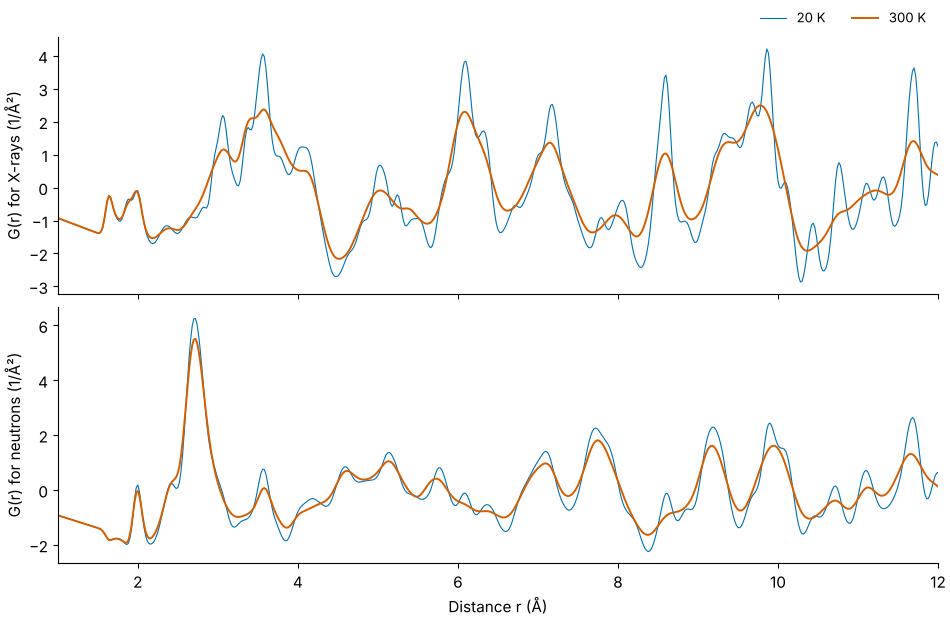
The reduced pair distribution function of ordering F2-1 at 20 and 300 K, weighted for X-rays and for neutrons. The peaks' widths come from harmonic vibration alone, with no instrument's blur.

#### Kinetic energies and isotopes

An atom's kinetic energy K is half of its share of every mode's energy, and its mean force constant is its mass times its mean square angular frequency. K exceeds the classical 3kT/2 by an amount that, when hot, goes as the force constant over the mass, so among one element's sites the stiffest draws the heavy isotopes most. Modes too soft to count elsewhere are given their classical energy here. For a nominal isotope one unit heavier than the element's mean mass m, whether or not it has one, ln β = (K/kT − 3/2)/(m + 1), to first order in the mass. For the first site below at 300 K that is (55.195/25.852 − 1.5)/(16.00 + 1) = 37.36×10⁻³. Between two phases at equilibrium the difference of their 1000 ln β is the vibrational part of the fractionation, per thousand. In the heaviest elements the nucleus's size matters more.

| Element | Atoms | Nearest neighbour (Å) | K at 20 K (meV) | K at 300 K | K at 600 K | Force constant (N/m) | 1000 ln β at 300 K | At 600 K |
| --- | --- | --- | --- | --- | --- | --- | --- | --- |
| O | 1 | 1.853 | 42.665 | 55.195 | 86.599 | 238 | 37.36 | 10.29 |
| O | 1 | 1.671 | 39.572 | 54.706 | 86.596 | 242 | 36.24 | 10.29 |
| O | 1 | 1.629 | 37.883 | 54.478 | 86.628 | 245 | 35.72 | 10.32 |
| O | 1 | 1.769 | 41.041 | 54.532 | 86.239 | 229 | 35.85 | 9.88 |
| O | 1 | 1.872 | 43.810 | 55.773 | 86.892 | 246 | 38.67 | 10.62 |
| O | 1 | 1.623 | 39.098 | 54.901 | 86.863 | 251 | 36.69 | 10.59 |
| O | 1 | 1.891 | 42.870 | 55.175 | 86.540 | 236 | 37.31 | 10.22 |
| O | 1 | 1.758 | 41.612 | 54.462 | 86.138 | 225 | 35.69 | 9.76 |
| O | 1 | 1.889 | 46.118 | 57.173 | 87.694 | 267 | 41.86 | 11.53 |
| O | 1 | 1.756 | 40.537 | 54.307 | 86.133 | 226 | 35.34 | 9.76 |
| O | 1 | 1.619 | 39.122 | 55.087 | 86.991 | 255 | 37.11 | 10.73 |
| O | 1 | 1.650 | 38.277 | 54.239 | 86.392 | 237 | 35.18 | 10.05 |
| O | 1 | 1.866 | 43.091 | 55.339 | 86.646 | 239 | 37.68 | 10.34 |
| O | 1 | 1.693 | 39.764 | 54.401 | 86.336 | 234 | 35.55 | 9.99 |
| O | 1 | 1.644 | 37.457 | 54.244 | 86.463 | 240 | 35.19 | 10.13 |
| O | 1 | 1.741 | 41.266 | 55.103 | 86.649 | 241 | 37.15 | 10.35 |
| O | 1 | 1.857 | 42.354 | 54.828 | 86.353 | 231 | 36.52 | 10.01 |
| O | 1 | 1.693 | 40.881 | 54.779 | 86.505 | 238 | 36.41 | 10.18 |
| O | 1 | 1.901 | 44.267 | 56.111 | 87.072 | 250 | 39.44 | 10.83 |
| O | 1 | 1.661 | 40.082 | 54.869 | 86.690 | 244 | 36.62 | 10.39 |
| O | 1 | 1.876 | 44.754 | 56.463 | 87.306 | 257 | 40.24 | 11.09 |
| O | 1 | 1.724 | 40.281 | 54.631 | 86.422 | 235 | 36.07 | 10.09 |
| O | 1 | 1.620 | 39.114 | 55.166 | 87.052 | 257 | 37.29 | 10.80 |
| O | 1 | 1.642 | 38.952 | 54.627 | 86.638 | 244 | 36.07 | 10.33 |
| O | 1 | 1.868 | 41.165 | 54.130 | 85.952 | 221 | 34.93 | 9.55 |
| O | 1 | 1.669 | 40.328 | 55.142 | 86.861 | 249 | 37.24 | 10.59 |
| O | 1 | 1.650 | 37.761 | 54.314 | 86.477 | 240 | 35.35 | 10.15 |
| O | 1 | 1.727 | 41.987 | 55.659 | 87.003 | 251 | 38.41 | 10.75 |
| O | 1 | 1.846 | 38.308 | 52.802 | 85.246 | 202 | 31.91 | 8.75 |
| O | 1 | 1.619 | 38.972 | 55.197 | 87.096 | 258 | 37.36 | 10.85 |
| O | 1 | 1.873 | 42.121 | 54.797 | 86.339 | 231 | 36.45 | 9.99 |
| O | 1 | 1.643 | 39.391 | 55.146 | 86.985 | 254 | 37.24 | 10.73 |
| O | 1 | 1.886 | 44.460 | 56.197 | 87.143 | 253 | 39.64 | 10.91 |
| O | 1 | 1.750 | 40.328 | 54.320 | 86.165 | 228 | 35.37 | 9.79 |
| O | 1 | 1.628 | 38.510 | 54.647 | 86.706 | 247 | 36.11 | 10.41 |
| O | 1 | 1.642 | 38.447 | 54.461 | 86.562 | 242 | 35.69 | 10.25 |
| K | 1 | 2.616 | 12.274 | 40.236 | 78.293 | 46 | 1.41 | 0.36 |
| K | 1 | 2.617 | 12.799 | 40.333 | 78.342 | 49 | 1.50 | 0.38 |
| V | 1 | 1.629 | 33.329 | 50.642 | 84.152 | 557 | 8.84 | 2.46 |
| V | 1 | 1.623 | 33.568 | 50.717 | 84.197 | 561 | 8.89 | 2.47 |
| V | 1 | 1.650 | 34.601 | 51.606 | 84.741 | 608 | 9.55 | 2.68 |
| V | 1 | 1.619 | 33.565 | 50.755 | 84.214 | 562 | 8.92 | 2.48 |
| V | 1 | 1.644 | 34.535 | 51.805 | 84.892 | 623 | 9.70 | 2.73 |
| V | 1 | 1.693 | 33.634 | 50.203 | 83.789 | 521 | 8.51 | 2.32 |
| V | 1 | 1.642 | 34.461 | 51.498 | 84.669 | 602 | 9.47 | 2.65 |
| V | 1 | 1.620 | 33.934 | 51.110 | 84.437 | 582 | 9.18 | 2.56 |
| V | 1 | 1.643 | 34.254 | 51.868 | 84.961 | 630 | 9.75 | 2.76 |
| V | 1 | 1.619 | 33.185 | 50.648 | 84.181 | 561 | 8.84 | 2.47 |
| V | 1 | 1.642 | 34.863 | 51.847 | 84.904 | 623 | 9.73 | 2.74 |
| V | 1 | 1.628 | 34.421 | 51.418 | 84.609 | 596 | 9.41 | 2.63 |
| Ag | 1 | 2.313 | 7.418 | 39.368 | 77.854 | 51 | 0.21 | 0.05 |
| Ag | 1 | 2.289 | 7.833 | 39.463 | 77.903 | 60 | 0.24 | 0.06 |
| Ag | 1 | 2.318 | 7.487 | 39.365 | 77.852 | 51 | 0.21 | 0.05 |
| Ag | 1 | 2.374 | 7.757 | 39.394 | 77.867 | 53 | 0.22 | 0.06 |
| Au | 1 | 2.033 | 8.900 | 39.863 | 78.116 | 177 | 0.21 | 0.05 |
| Au | 1 | 1.987 | 8.771 | 40.000 | 78.196 | 203 | 0.24 | 0.06 |
| Au | 1 | 1.984 | 8.739 | 40.012 | 78.202 | 205 | 0.24 | 0.06 |
| Au | 1 | 1.985 | 8.553 | 39.981 | 78.185 | 200 | 0.23 | 0.06 |
| Tl | 1 | 2.618 | 4.380 | 38.949 | 77.643 | 28 | 0.03 | 0.01 |
| Tl | 1 | 2.585 | 4.912 | 39.010 | 77.673 | 38 | 0.04 | 0.01 |

### Ordering F2-2

The phonons are the learned potential's, from a supercell of 3180 atoms and a mesh of 8×6×6 wave vectors. Distances are those of its static structure, with no thermal expansion.

#### Near contacts

Each row is a set of contacts that symmetry makes equal, in the first shell of its two elements. Two elements are listed if their shortest distance is within 1.25 times the larger of their nearest-neighbour distances. A shell ends at the widest gap in their distances that begins within 1.35 times the shortest. σ² is in Å². The last column is the share of the two atoms' separate motion at 300 K that their moving together removes.

| Pair | Length (Å) | In the primitive cell | σ² at 20 K | σ² at 100 K | σ² at 200 K | σ² at 300 K | σ² at 450 K | σ² at 600 K | Correlation |
| --- | --- | --- | --- | --- | --- | --- | --- | --- | --- |
| K–O | 2.605 | 1 | 0.0048 | 0.0055 | 0.0076 | 0.0102 | 0.0145 | 0.0188 | 49% |
| K–O | 2.616 | 1 | 0.0049 | 0.0056 | 0.0077 | 0.0103 | 0.0146 | 0.0190 | 49% |
| K–O | 2.656 | 1 | 0.0052 | 0.0060 | 0.0084 | 0.0114 | 0.0163 | 0.0213 | 46% |
| K–O | 2.707 | 1 | 0.0055 | 0.0065 | 0.0095 | 0.0130 | 0.0186 | 0.0244 | 40% |
| K–O | 2.720 | 1 | 0.0061 | 0.0077 | 0.0116 | 0.0161 | 0.0233 | 0.0306 | 48% |
| K–O | 2.770 | 1 | 0.0065 | 0.0082 | 0.0124 | 0.0173 | 0.0250 | 0.0329 | 40% |
| K–O | 2.773 | 1 | 0.0069 | 0.0085 | 0.0128 | 0.0179 | 0.0259 | 0.0341 | 39% |
| K–O | 2.782 | 1 | 0.0062 | 0.0078 | 0.0120 | 0.0168 | 0.0242 | 0.0319 | 31% |
| K–O | 2.794 | 1 | 0.0065 | 0.0084 | 0.0131 | 0.0184 | 0.0267 | 0.0352 | 29% |
| K–O | 2.798 | 1 | 0.0072 | 0.0090 | 0.0138 | 0.0194 | 0.0281 | 0.0371 | 37% |
| K–O | 2.874 | 1 | 0.0073 | 0.0103 | 0.0167 | 0.0239 | 0.0349 | 0.0461 | 21% |
| K–O | 2.878 | 1 | 0.0078 | 0.0104 | 0.0166 | 0.0235 | 0.0343 | 0.0452 | 32% |
| K–O | 2.892 | 1 | 0.0076 | 0.0106 | 0.0171 | 0.0244 | 0.0357 | 0.0471 | 22% |
| K–O | 2.892 | 1 | 0.0082 | 0.0109 | 0.0176 | 0.0250 | 0.0365 | 0.0482 | 27% |
| K–O | 2.920 | 1 | 0.0075 | 0.0100 | 0.0158 | 0.0223 | 0.0325 | 0.0429 | 23% |
| K–O | 2.933 | 1 | 0.0081 | 0.0119 | 0.0196 | 0.0281 | 0.0412 | 0.0545 | 23% |
| K–O | 2.978 | 1 | 0.0089 | 0.0128 | 0.0211 | 0.0304 | 0.0446 | 0.0590 | 17% |
| K–O | 3.150 | 1 | 0.0081 | 0.0114 | 0.0185 | 0.0264 | 0.0387 | 0.0511 | 16% |
| K–O | 3.239 | 1 | 0.0071 | 0.0099 | 0.0158 | 0.0225 | 0.0327 | 0.0432 | 17% |
| K–O | 3.436 | 1 | 0.0072 | 0.0096 | 0.0152 | 0.0214 | 0.0312 | 0.0412 | 18% |
| V–O | 1.617 | 1 | 0.0015 | 0.0015 | 0.0015 | 0.0016 | 0.0017 | 0.0020 | 91% |
| V–O | 1.624 | 1 | 0.0015 | 0.0015 | 0.0015 | 0.0016 | 0.0017 | 0.0020 | 92% |
| V–O | 1.624 | 1 | 0.0015 | 0.0015 | 0.0015 | 0.0016 | 0.0017 | 0.0019 | 91% |
| V–O | 1.628 | 1 | 0.0015 | 0.0015 | 0.0016 | 0.0016 | 0.0018 | 0.0020 | 90% |
| V–O | 1.630 | 1 | 0.0016 | 0.0016 | 0.0016 | 0.0016 | 0.0018 | 0.0021 | 91% |
| V–O | 1.631 | 1 | 0.0015 | 0.0015 | 0.0016 | 0.0016 | 0.0018 | 0.0020 | 93% |
| V–O | 1.640 | 1 | 0.0016 | 0.0016 | 0.0016 | 0.0016 | 0.0018 | 0.0021 | 91% |
| V–O | 1.640 | 1 | 0.0015 | 0.0016 | 0.0016 | 0.0017 | 0.0018 | 0.0021 | 92% |
| V–O | 1.644 | 1 | 0.0016 | 0.0016 | 0.0016 | 0.0017 | 0.0019 | 0.0021 | 91% |
| V–O | 1.645 | 1 | 0.0016 | 0.0016 | 0.0017 | 0.0018 | 0.0020 | 0.0023 | 90% |
| V–O | 1.646 | 1 | 0.0016 | 0.0016 | 0.0016 | 0.0017 | 0.0018 | 0.0021 | 91% |
| V–O | 1.647 | 1 | 0.0016 | 0.0016 | 0.0016 | 0.0017 | 0.0018 | 0.0021 | 91% |
| V–O | 1.652 | 1 | 0.0016 | 0.0016 | 0.0016 | 0.0017 | 0.0019 | 0.0021 | 92% |
| V–O | 1.657 | 1 | 0.0016 | 0.0016 | 0.0017 | 0.0018 | 0.0020 | 0.0023 | 88% |
| V–O | 1.669 | 1 | 0.0017 | 0.0017 | 0.0017 | 0.0018 | 0.0021 | 0.0024 | 88% |
| V–O | 1.672 | 1 | 0.0017 | 0.0017 | 0.0018 | 0.0019 | 0.0022 | 0.0025 | 88% |
| V–O | 1.699 | 1 | 0.0018 | 0.0018 | 0.0019 | 0.0020 | 0.0023 | 0.0027 | 87% |
| V–O | 1.722 | 1 | 0.0018 | 0.0018 | 0.0019 | 0.0020 | 0.0023 | 0.0026 | 87% |
| V–O | 1.723 | 1 | 0.0018 | 0.0018 | 0.0019 | 0.0020 | 0.0023 | 0.0027 | 87% |
| V–O | 1.724 | 1 | 0.0019 | 0.0019 | 0.0020 | 0.0021 | 0.0025 | 0.0029 | 90% |
| V–O | 1.734 | 1 | 0.0019 | 0.0019 | 0.0020 | 0.0022 | 0.0026 | 0.0031 | 85% |
| V–O | 1.735 | 1 | 0.0019 | 0.0020 | 0.0020 | 0.0022 | 0.0026 | 0.0031 | 89% |
| V–O | 1.755 | 1 | 0.0021 | 0.0021 | 0.0022 | 0.0024 | 0.0029 | 0.0035 | 86% |
| V–O | 1.818 | 1 | 0.0026 | 0.0029 | 0.0034 | 0.0042 | 0.0055 | 0.0070 | 66% |
| V–O | 1.848 | 1 | 0.0024 | 0.0025 | 0.0028 | 0.0033 | 0.0042 | 0.0052 | 71% |
| V–O | 1.853 | 1 | 0.0024 | 0.0025 | 0.0027 | 0.0030 | 0.0038 | 0.0046 | 79% |
| V–O | 1.854 | 1 | 0.0025 | 0.0026 | 0.0029 | 0.0034 | 0.0043 | 0.0054 | 69% |
| V–O | 1.857 | 1 | 0.0025 | 0.0026 | 0.0028 | 0.0033 | 0.0042 | 0.0052 | 71% |
| V–O | 1.860 | 1 | 0.0026 | 0.0027 | 0.0031 | 0.0036 | 0.0047 | 0.0058 | 67% |
| V–O | 1.869 | 1 | 0.0025 | 0.0026 | 0.0030 | 0.0035 | 0.0045 | 0.0055 | 69% |
| V–O | 1.875 | 1 | 0.0024 | 0.0024 | 0.0026 | 0.0030 | 0.0037 | 0.0046 | 72% |
| V–O | 1.875 | 1 | 0.0026 | 0.0027 | 0.0031 | 0.0036 | 0.0047 | 0.0058 | 67% |
| V–O | 1.875 | 1 | 0.0025 | 0.0026 | 0.0029 | 0.0035 | 0.0044 | 0.0055 | 69% |
| V–O | 1.877 | 1 | 0.0026 | 0.0027 | 0.0031 | 0.0037 | 0.0048 | 0.0060 | 67% |
| V–O | 1.879 | 1 | 0.0028 | 0.0030 | 0.0035 | 0.0043 | 0.0057 | 0.0072 | 62% |
| V–O | 1.879 | 1 | 0.0026 | 0.0027 | 0.0031 | 0.0037 | 0.0047 | 0.0059 | 67% |
| V–O | 1.881 | 1 | 0.0026 | 0.0027 | 0.0031 | 0.0037 | 0.0049 | 0.0061 | 67% |
| V–O | 1.886 | 1 | 0.0025 | 0.0026 | 0.0029 | 0.0034 | 0.0043 | 0.0054 | 71% |
| V–O | 1.887 | 1 | 0.0024 | 0.0024 | 0.0026 | 0.0030 | 0.0037 | 0.0046 | 72% |
| V–O | 1.888 | 1 | 0.0023 | 0.0024 | 0.0026 | 0.0029 | 0.0037 | 0.0045 | 72% |
| V–O | 1.890 | 1 | 0.0025 | 0.0026 | 0.0029 | 0.0035 | 0.0044 | 0.0055 | 69% |
| V–O | 1.892 | 1 | 0.0025 | 0.0026 | 0.0029 | 0.0034 | 0.0043 | 0.0054 | 70% |
| V–O | 1.896 | 1 | 0.0025 | 0.0025 | 0.0028 | 0.0032 | 0.0041 | 0.0050 | 71% |
| V–O | 1.899 | 1 | 0.0024 | 0.0025 | 0.0027 | 0.0031 | 0.0039 | 0.0048 | 72% |
| V–O | 1.903 | 1 | 0.0024 | 0.0024 | 0.0027 | 0.0031 | 0.0039 | 0.0048 | 71% |
| V–O | 1.905 | 1 | 0.0024 | 0.0025 | 0.0027 | 0.0031 | 0.0040 | 0.0049 | 73% |
| V–O | 1.910 | 1 | 0.0026 | 0.0027 | 0.0030 | 0.0035 | 0.0045 | 0.0056 | 69% |
| V–O | 1.923 | 1 | 0.0026 | 0.0026 | 0.0029 | 0.0034 | 0.0044 | 0.0055 | 72% |
| Ag–O | 2.203 | 1 | 0.0034 | 0.0037 | 0.0047 | 0.0060 | 0.0083 | 0.0107 | 70% |
| Ag–O | 2.271 | 1 | 0.0039 | 0.0046 | 0.0066 | 0.0090 | 0.0128 | 0.0167 | 61% |
| Ag–O | 2.313 | 1 | 0.0044 | 0.0055 | 0.0082 | 0.0113 | 0.0163 | 0.0214 | 71% |
| Ag–O | 2.325 | 1 | 0.0042 | 0.0052 | 0.0076 | 0.0105 | 0.0150 | 0.0196 | 58% |
| Ag–O | 2.330 | 1 | 0.0042 | 0.0053 | 0.0079 | 0.0109 | 0.0157 | 0.0206 | 67% |
| Ag–O | 2.345 | 1 | 0.0045 | 0.0056 | 0.0084 | 0.0116 | 0.0166 | 0.0218 | 63% |
| Ag–O | 2.357 | 1 | 0.0045 | 0.0057 | 0.0086 | 0.0120 | 0.0172 | 0.0226 | 53% |
| Ag–O | 2.374 | 1 | 0.0051 | 0.0072 | 0.0113 | 0.0158 | 0.0230 | 0.0303 | 60% |
| Ag–O | 2.383 | 1 | 0.0047 | 0.0063 | 0.0097 | 0.0136 | 0.0197 | 0.0260 | 51% |
| Ag–O | 2.386 | 1 | 0.0046 | 0.0060 | 0.0092 | 0.0128 | 0.0184 | 0.0242 | 51% |
| Ag–O | 2.387 | 1 | 0.0047 | 0.0062 | 0.0094 | 0.0132 | 0.0190 | 0.0250 | 54% |
| Ag–O | 2.423 | 1 | 0.0051 | 0.0069 | 0.0109 | 0.0154 | 0.0223 | 0.0294 | 44% |
| Ag–O | 2.467 | 1 | 0.0052 | 0.0070 | 0.0108 | 0.0152 | 0.0220 | 0.0290 | 48% |
| Ag–O | 2.517 | 1 | 0.0055 | 0.0087 | 0.0146 | 0.0209 | 0.0306 | 0.0404 | 40% |
| Ag–O | 2.529 | 1 | 0.0054 | 0.0072 | 0.0113 | 0.0159 | 0.0231 | 0.0304 | 45% |
| Ag–O | 2.532 | 1 | 0.0057 | 0.0082 | 0.0133 | 0.0188 | 0.0275 | 0.0363 | 44% |
| Ag–O | 2.548 | 1 | 0.0059 | 0.0091 | 0.0151 | 0.0217 | 0.0318 | 0.0420 | 36% |
| Ag–O | 2.569 | 1 | 0.0060 | 0.0092 | 0.0153 | 0.0220 | 0.0322 | 0.0425 | 40% |
| Ag–O | 2.579 | 1 | 0.0059 | 0.0083 | 0.0134 | 0.0190 | 0.0278 | 0.0367 | 40% |
| Ag–O | 2.635 | 1 | 0.0063 | 0.0108 | 0.0185 | 0.0268 | 0.0395 | 0.0523 | 23% |
| Ag–O | 2.683 | 1 | 0.0070 | 0.0132 | 0.0232 | 0.0338 | 0.0500 | 0.0663 | 23% |
| Ag–O | 2.761 | 1 | 0.0079 | 0.0153 | 0.0273 | 0.0399 | 0.0592 | 0.0785 | 6% |
| Au–O | 1.983 | 1 | 0.0020 | 0.0020 | 0.0022 | 0.0025 | 0.0031 | 0.0038 | 85% |
| Au–O | 1.984 | 1 | 0.0020 | 0.0020 | 0.0022 | 0.0025 | 0.0031 | 0.0038 | 85% |
| Au–O | 1.992 | 1 | 0.0020 | 0.0021 | 0.0022 | 0.0026 | 0.0032 | 0.0040 | 84% |
| Au–O | 1.994 | 1 | 0.0020 | 0.0021 | 0.0023 | 0.0026 | 0.0033 | 0.0041 | 85% |
| Au–O | 1.997 | 1 | 0.0021 | 0.0021 | 0.0023 | 0.0026 | 0.0033 | 0.0041 | 84% |
| Au–O | 2.007 | 1 | 0.0021 | 0.0021 | 0.0023 | 0.0026 | 0.0033 | 0.0040 | 85% |
| Au–O | 2.049 | 1 | 0.0026 | 0.0026 | 0.0030 | 0.0035 | 0.0046 | 0.0059 | 86% |
| Au–O | 2.065 | 1 | 0.0024 | 0.0025 | 0.0030 | 0.0036 | 0.0047 | 0.0059 | 85% |
| Tl–O | 2.594 | 1 | 0.0051 | 0.0083 | 0.0139 | 0.0198 | 0.0291 | 0.0384 | 54% |
| Tl–O | 2.621 | 1 | 0.0048 | 0.0071 | 0.0114 | 0.0161 | 0.0234 | 0.0309 | 47% |
| Tl–O | 2.678 | 1 | 0.0058 | 0.0098 | 0.0167 | 0.0241 | 0.0354 | 0.0469 | 46% |
| Tl–O | 2.688 | 1 | 0.0057 | 0.0097 | 0.0164 | 0.0236 | 0.0347 | 0.0459 | 38% |
| Tl–O | 2.814 | 1 | 0.0056 | 0.0095 | 0.0160 | 0.0230 | 0.0338 | 0.0447 | 27% |
| Tl–O | 2.829 | 1 | 0.0062 | 0.0126 | 0.0224 | 0.0326 | 0.0482 | 0.0640 | 25% |
| Tl–O | 2.925 | 1 | 0.0060 | 0.0102 | 0.0174 | 0.0251 | 0.0370 | 0.0490 | 20% |
| Tl–O | 2.943 | 1 | 0.0097 | 0.0261 | 0.0492 | 0.0728 | 0.1086 | 0.1444 | 6% |
| Tl–O | 3.044 | 1 | 0.0077 | 0.0165 | 0.0300 | 0.0440 | 0.0653 | 0.0867 | 11% |
| Tl–O | 3.059 | 1 | 0.0085 | 0.0197 | 0.0363 | 0.0534 | 0.0794 | 0.1055 | 4% |
| Tl–O | 3.086 | 1 | 0.0082 | 0.0185 | 0.0339 | 0.0498 | 0.0740 | 0.0984 | 1% |
| Tl–O | 3.298 | 1 | 0.0079 | 0.0180 | 0.0329 | 0.0484 | 0.0719 | 0.0955 | 0% |
| Ag–Au | 2.735 | 1 | 0.0020 | 0.0029 | 0.0049 | 0.0071 | 0.0105 | 0.0139 | 76% |
| Ag–Au | 2.976 | 1 | 0.0029 | 0.0057 | 0.0105 | 0.0155 | 0.0231 | 0.0308 | 45% |
| Ag–Au | 3.006 | 1 | 0.0032 | 0.0067 | 0.0125 | 0.0186 | 0.0277 | 0.0368 | 42% |
| Ag–Au | 3.082 | 1 | 0.0037 | 0.0089 | 0.0169 | 0.0251 | 0.0375 | 0.0499 | 38% |
| Ag–Au | 3.130 | 1 | 0.0033 | 0.0072 | 0.0135 | 0.0200 | 0.0299 | 0.0397 | 35% |
| Ag–Au | 3.278 | 1 | 0.0040 | 0.0103 | 0.0197 | 0.0294 | 0.0439 | 0.0584 | 27% |
| Ag–Au | 3.361 | 1 | 0.0040 | 0.0097 | 0.0186 | 0.0276 | 0.0413 | 0.0550 | 24% |
| Ag–Au | 3.686 | 1 | 0.0039 | 0.0101 | 0.0194 | 0.0288 | 0.0431 | 0.0574 | 10% |
| Tl–Ag | 2.982 | 1 | 0.0028 | 0.0057 | 0.0105 | 0.0156 | 0.0232 | 0.0309 | 56% |
| Tl–Au | 3.173 | 1 | 0.0039 | 0.0120 | 0.0234 | 0.0350 | 0.0524 | 0.0698 | 25% |
| Tl–Au | 3.275 | 1 | 0.0043 | 0.0136 | 0.0266 | 0.0397 | 0.0594 | 0.0792 | 15% |
| Tl–Au | 3.483 | 1 | 0.0062 | 0.0229 | 0.0451 | 0.0675 | 0.1012 | 0.1349 | 7% |
| Tl–Au | 3.529 | 1 | 0.0042 | 0.0131 | 0.0256 | 0.0382 | 0.0572 | 0.0762 | 12% |

Where a shell is narrow, a measurement sees its thermal σ² and the static variance of its lengths added together. By kind, and split at any gap of over 0.2 Å, these are:

| Pair | Contacts in the primitive cell | Mean length (Å) | Static variance (Å²) | Thermal σ² at 20 K (Å²) | At 300 K | Range of lengths (Å) | Range of σ² at 300 K |
| --- | --- | --- | --- | --- | --- | --- | --- |
| K–O | 20 | 2.871 | 0.0411 | 0.0069 | 0.0199 | 2.605 to 3.436 | 0.0102 to 0.0304 |
| V–O | 48 | 1.778 | 0.0123 | 0.0021 | 0.0026 | 1.617 to 1.923 | 0.0016 to 0.0043 |
| Ag–O | 22 | 2.451 | 0.0193 | 0.0052 | 0.0171 | 2.203 to 2.761 | 0.0060 to 0.0399 |
| Au–O | 8 | 2.009 | 0.0008 | 0.0021 | 0.0028 | 1.983 to 2.065 | 0.0025 to 0.0036 |
| Tl–O from 2.59 Å | 11 | 2.844 | 0.0297 | 0.0067 | 0.0349 | 2.594 to 3.086 | 0.0161 to 0.0728 |
| Tl–O from 3.30 Å | 1 | 3.298 | 0.0000 | 0.0079 | 0.0484 | 3.298 to 3.298 | 0.0484 to 0.0484 |
| Ag–Au from 2.73 Å | 1 | 2.735 | 0.0000 | 0.0020 | 0.0071 | 2.735 to 2.735 | 0.0071 to 0.0071 |
| Ag–Au from 2.98 Å | 6 | 3.139 | 0.0194 | 0.0035 | 0.0227 | 2.976 to 3.361 | 0.0155 to 0.0294 |
| Ag–Au from 3.69 Å | 1 | 3.686 | 0.0000 | 0.0039 | 0.0288 | 3.686 to 3.686 | 0.0288 to 0.0288 |
| Tl–Ag | 1 | 2.982 | 0.0000 | 0.0028 | 0.0156 | 2.982 to 2.982 | 0.0156 to 0.0156 |
| Tl–Au from 3.17 Å | 2 | 3.224 | 0.0026 | 0.0041 | 0.0373 | 3.173 to 3.275 | 0.0350 to 0.0397 |
| Tl–Au from 3.48 Å | 2 | 3.506 | 0.0005 | 0.0052 | 0.0529 | 3.483 to 3.529 | 0.0382 to 0.0675 |

#### Pair distribution

Every pair within 13.5 Å adds a Gaussian of variance σ² at its distance. With ρᵢⱼ(r) the pairs of two elements per Å and per atom, each counted from both of its atoms, ρ the atoms per Å³ and w an element's weight, G(r) = Σ wᵢ·wⱼ·ρᵢⱼ(r)/(⟨w⟩²·r) − 4πr·ρ. Here ρ = 1/13.630. For X-rays w is taken as the atomic number, and for neutrons it is the natural element's scattering length in pymatgen's table. That length is negative for V, whose pairs with the other elements give negative peaks. At 300 K, in 1/Å²:

| r (Å) | X-rays | neutrons |
| --- | --- | --- |
| 1.20 | −1.11 | −1.11 |
| 1.30 | −1.20 | −1.20 |
| 1.40 | −1.29 | −1.29 |
| 1.50 | −1.38 | −1.38 |
| 1.60 | −0.65 | −1.67 |
| 1.70 | −0.67 | −1.78 |
| 1.80 | −0.98 | −1.82 |
| 1.90 | −0.38 | −1.70 |
| 2.00 | −0.20 | −0.11 |
| 2.10 | −1.20 | −1.38 |
| 2.20 | −1.44 | −1.51 |
| 2.30 | −1.33 | −0.83 |
| 2.40 | −1.27 | 0.07 |
| 2.50 | −1.33 | 0.49 |
| 2.60 | −1.07 | 2.92 |
| 2.70 | −0.54 | 5.31 |
| 2.80 | −0.51 | 4.01 |
| 2.90 | −0.27 | 1.61 |
| 3.00 | 0.77 | 0.34 |
| 3.10 | 1.42 | −0.32 |
| 3.20 | 1.25 | −0.70 |
| 3.30 | 1.60 | −0.78 |
| 3.40 | 2.21 | −0.75 |
| 3.50 | 2.15 | −0.35 |
| 3.60 | 2.51 | −0.01 |
| 3.70 | 1.97 | −0.64 |
| 3.80 | 1.51 | −1.09 |
| 3.90 | 0.92 | −1.24 |
| 4.00 | 0.44 | −1.03 |
| 4.10 | 0.32 | −0.91 |
| 4.20 | −0.05 | −0.71 |
| 4.30 | −0.99 | −0.50 |
| 4.40 | −1.84 | −0.27 |
| 4.50 | −2.23 | 0.15 |
| 4.60 | −2.14 | 0.54 |
| 4.70 | −1.70 | 0.65 |
| 4.80 | −1.09 | 0.66 |
| 4.90 | −0.58 | 0.63 |
| 5.00 | −0.40 | 0.69 |
| 5.10 | −0.38 | 0.91 |
| 5.20 | −0.43 | 0.79 |
| 5.30 | −0.58 | 0.25 |
| 5.40 | −0.74 | −0.24 |
| 5.50 | −1.07 | −0.31 |
| 5.60 | −1.23 | 0.11 |
| 5.70 | −1.00 | 0.48 |
| 5.80 | −0.19 | 0.39 |
| 5.90 | 1.08 | −0.03 |
| 6.00 | 2.08 | −0.39 |
| 6.10 | 2.28 | −0.61 |
| 6.20 | 1.98 | −0.71 |
| 6.30 | 1.46 | −0.68 |
| 6.40 | 0.62 | −0.74 |
| 6.50 | −0.28 | −0.96 |
| 6.60 | −0.69 | −1.06 |
| 6.70 | −0.53 | −0.74 |
| 6.80 | −0.04 | −0.10 |
| 6.90 | 0.52 | 0.48 |
| 7.00 | 0.95 | 0.79 |
| 7.10 | 1.11 | 0.88 |
| 7.20 | 0.79 | 0.53 |
| 7.30 | 0.12 | 0.01 |
| 7.40 | −0.52 | −0.09 |
| 7.50 | −1.12 | 0.20 |
| 7.60 | −1.50 | 0.87 |
| 7.70 | −1.38 | 1.59 |
| 7.80 | −1.01 | 1.71 |
| 7.90 | −0.76 | 1.19 |
| 8.00 | −0.90 | 0.29 |

#### Kinetic energies and isotopes

An atom's kinetic energy K is half of its share of every mode's energy, and its mean force constant is its mass times its mean square angular frequency. K exceeds the classical 3kT/2 by an amount that, when hot, goes as the force constant over the mass, so among one element's sites the stiffest draws the heavy isotopes most. Modes too soft to count elsewhere are given their classical energy here. For a nominal isotope one unit heavier than the element's mean mass m, whether or not it has one, ln β = (K/kT − 3/2)/(m + 1), to first order in the mass. For the first site below at 300 K that is (54.815/25.852 − 1.5)/(16.00 + 1) = 36.49×10⁻³. Between two phases at equilibrium the difference of their 1000 ln β is the vibrational part of the fractionation, per thousand. In the heaviest elements the nucleus's size matters more.

| Element | Atoms | Nearest neighbour (Å) | K at 20 K (meV) | K at 300 K | K at 600 K | Force constant (N/m) | 1000 ln β at 300 K | At 600 K |
| --- | --- | --- | --- | --- | --- | --- | --- | --- |
| O | 1 | 1.857 | 42.273 | 54.815 | 86.357 | 232 | 36.49 | 10.01 |
| O | 1 | 1.669 | 40.905 | 55.313 | 86.934 | 251 | 37.63 | 10.67 |
| O | 1 | 1.640 | 37.527 | 54.260 | 86.473 | 240 | 35.23 | 10.15 |
| O | 1 | 1.853 | 42.535 | 54.858 | 86.301 | 229 | 36.59 | 9.95 |
| O | 1 | 1.869 | 42.511 | 54.999 | 86.454 | 234 | 36.91 | 10.12 |
| O | 1 | 1.628 | 38.028 | 54.428 | 86.588 | 244 | 35.61 | 10.28 |
| O | 1 | 1.886 | 42.238 | 54.895 | 86.395 | 232 | 36.68 | 10.06 |
| O | 1 | 1.699 | 40.748 | 54.537 | 86.324 | 232 | 35.86 | 9.98 |
| O | 1 | 1.888 | 47.060 | 57.839 | 88.072 | 277 | 43.37 | 11.96 |
| O | 1 | 1.755 | 40.415 | 54.327 | 86.161 | 227 | 35.38 | 9.79 |
| O | 1 | 1.617 | 38.800 | 54.928 | 86.905 | 253 | 36.75 | 10.64 |
| O | 1 | 1.647 | 38.497 | 54.362 | 86.479 | 240 | 35.46 | 10.15 |
| O | 1 | 1.848 | 44.656 | 56.355 | 87.237 | 255 | 40.00 | 11.01 |
| O | 1 | 1.734 | 40.584 | 54.380 | 86.187 | 228 | 35.50 | 9.82 |
| O | 1 | 1.640 | 37.626 | 54.427 | 86.583 | 243 | 35.61 | 10.27 |
| O | 1 | 1.723 | 42.403 | 55.760 | 87.048 | 252 | 38.64 | 10.80 |
| O | 1 | 1.854 | 42.563 | 55.010 | 86.467 | 235 | 36.94 | 10.14 |
| O | 1 | 1.644 | 38.622 | 54.374 | 86.472 | 239 | 35.49 | 10.14 |
| O | 1 | 1.899 | 43.679 | 55.714 | 86.852 | 245 | 38.54 | 10.58 |
| O | 1 | 1.672 | 40.175 | 54.758 | 86.587 | 241 | 36.36 | 10.28 |
| O | 1 | 1.875 | 44.688 | 56.368 | 87.242 | 255 | 40.03 | 11.02 |
| O | 1 | 1.724 | 40.853 | 54.988 | 86.631 | 241 | 36.89 | 10.33 |
| O | 1 | 1.624 | 39.153 | 55.101 | 86.995 | 255 | 37.14 | 10.74 |
| O | 1 | 1.631 | 39.682 | 55.056 | 86.903 | 252 | 37.04 | 10.63 |
| O | 1 | 1.818 | 39.077 | 53.376 | 85.587 | 212 | 33.22 | 9.14 |
| O | 1 | 1.645 | 39.478 | 55.353 | 87.120 | 258 | 37.72 | 10.88 |
| O | 1 | 1.646 | 37.859 | 54.368 | 86.521 | 241 | 35.48 | 10.20 |
| O | 1 | 1.722 | 42.342 | 55.881 | 87.136 | 255 | 38.92 | 10.90 |
| O | 1 | 1.860 | 40.061 | 53.574 | 85.656 | 213 | 33.67 | 9.22 |
| O | 1 | 1.624 | 38.830 | 55.026 | 86.976 | 255 | 36.97 | 10.72 |
| O | 1 | 1.905 | 43.674 | 55.599 | 86.771 | 242 | 38.28 | 10.48 |
| O | 1 | 1.657 | 39.617 | 54.899 | 86.761 | 247 | 36.68 | 10.47 |
| O | 1 | 1.875 | 43.033 | 55.314 | 86.641 | 239 | 37.63 | 10.34 |
| O | 1 | 1.735 | 40.828 | 54.787 | 86.465 | 236 | 36.43 | 10.14 |
| O | 1 | 1.630 | 38.401 | 54.565 | 86.646 | 245 | 35.92 | 10.34 |
| O | 1 | 1.652 | 38.559 | 54.402 | 86.483 | 240 | 35.55 | 10.16 |
| K | 1 | 2.605 | 12.357 | 40.271 | 78.311 | 47 | 1.44 | 0.36 |
| K | 1 | 2.616 | 12.779 | 40.322 | 78.337 | 49 | 1.49 | 0.38 |
| V | 1 | 1.640 | 34.009 | 51.285 | 84.550 | 592 | 9.31 | 2.60 |
| V | 1 | 1.628 | 33.298 | 50.524 | 84.078 | 550 | 8.75 | 2.43 |
| V | 1 | 1.647 | 34.964 | 51.821 | 84.871 | 620 | 9.71 | 2.72 |
| V | 1 | 1.617 | 32.793 | 50.147 | 83.856 | 531 | 8.47 | 2.35 |
| V | 1 | 1.640 | 34.342 | 51.696 | 84.825 | 617 | 9.62 | 2.71 |
| V | 1 | 1.644 | 34.144 | 51.026 | 84.348 | 573 | 9.12 | 2.53 |
| V | 1 | 1.631 | 33.674 | 50.898 | 84.303 | 570 | 9.03 | 2.51 |
| V | 1 | 1.624 | 34.419 | 51.427 | 84.621 | 598 | 9.42 | 2.63 |
| V | 1 | 1.646 | 34.632 | 51.911 | 84.963 | 629 | 9.78 | 2.76 |
| V | 1 | 1.624 | 33.710 | 51.015 | 84.394 | 579 | 9.11 | 2.55 |
| V | 1 | 1.645 | 34.586 | 51.924 | 84.978 | 631 | 9.79 | 2.76 |
| V | 1 | 1.630 | 33.804 | 51.089 | 84.422 | 580 | 9.17 | 2.56 |
| Ag | 1 | 2.313 | 7.458 | 39.377 | 77.858 | 52 | 0.21 | 0.05 |
| Ag | 1 | 2.330 | 7.657 | 39.386 | 77.863 | 53 | 0.22 | 0.05 |
| Ag | 1 | 2.345 | 7.815 | 39.410 | 77.875 | 55 | 0.22 | 0.06 |
| Ag | 1 | 2.203 | 8.959 | 39.712 | 78.031 | 82 | 0.33 | 0.08 |
| Au | 1 | 2.049 | 8.901 | 39.864 | 78.115 | 177 | 0.21 | 0.05 |
| Au | 1 | 1.994 | 8.811 | 39.990 | 78.189 | 201 | 0.24 | 0.06 |
| Au | 1 | 1.984 | 8.639 | 39.989 | 78.190 | 201 | 0.24 | 0.06 |
| Au | 1 | 1.983 | 8.585 | 39.998 | 78.195 | 203 | 0.24 | 0.06 |
| Tl | 1 | 2.621 | 4.352 | 38.944 | 77.640 | 27 | 0.03 | 0.01 |
| Tl | 1 | 2.594 | 4.508 | 38.969 | 77.653 | 31 | 0.04 | 0.01 |

### Limits

As a test, six supercells were drawn from the harmonic phonons' own distribution of displacements, with zero-point motion. This is the rms force that the harmonic constants miss in them, as a share of the whole, at the first of 100, 300 and 600 K where it passes 40%. The test's supercell is smaller than the phonons', and has harmonic constants of its own. A large share need not shift an element's mean frequency much.

| T (K) | All atoms of ordering F2-1 | O | K | V | Ag | Au | Tl |
| --- | --- | --- | --- | --- | --- | --- | --- |
| 300 | 27% | 26% | 30% | 27% | 45% | 24% | 42% |

| T (K) | All atoms of ordering F2-2 | O | K | V | Ag | Au | Tl |
| --- | --- | --- | --- | --- | --- | --- | --- |
| 300 | 25% | 24% | 32% | 24% | 45% | 25% | 47% |

The motion is harmonic, so the peaks are symmetric. These values have no error bar of their own. With the force constants interpolated between the supercell's own wave vectors, ordering F2-1 has imaginary modes down to 0.05i THz, which are left out of any sum that meets them. At q = (0, 1/8, 0) in the conventional cell's reciprocal axes, interpolation gives 0.05i THz, and a supercell that holds that wave vector gives 0.19 THz. So that mode is an artefact of the interpolation. With the force constants interpolated between the supercell's own wave vectors, ordering F2-2 has imaginary modes down to 0.07i THz, which are left out of any sum that meets them. At q = (0, 1/8, 0) in the conventional cell's reciprocal axes, interpolation gives 0.07i THz, and a supercell that holds that wave vector gives 0.19 THz. So that mode is an artefact of the interpolation. For Ag in ordering F2-1 45% of the rms force isn't harmonic at 300 K, so that element's motion is rough from there. For Tl in ordering F2-2 47% of the rms force isn't harmonic at 300 K, so that element's motion is rough from there. No separate long-range electric term is added to the phonons, so the splitting of longitudinal from transverse optical modes is missing at Γ and rough near it. The list of V–O contacts stops at a gap after 1.927 Å. The next, at 2.058 Å, is still a close one, so the count doesn't give the coordination number.

## Optical properties of KTlV6Ag2Au2O18 in polymorph F2

Values are for ordering F2-1 (P1) alone. It stands for 94% of this polymorph's weight at 300 K, which includes any orderings that have no DFT of their own.

#### Set-up

The cell has 60 atoms, and these vectors in Å, which fix the axes x, y and z and all fractional coordinates: a₁ = (8.6013, 0.0207, 0.0496); a₂ = (-0.3577, 9.8256, 0.0092); a₃ = (-2.6553, -3.8913, 9.5539). The ground state is that of r²SCAN+rVV10 in VASP, at 600 eV on a 2×2×2 mesh, with 572 valence electrons.

```
       N       E                     dE             d eps       ncg     rms          rms(c)
DAV:   1    -0.911842993675E+03   -0.91184E+03   -0.13770E+01  9648   0.258E+01    0.100E+01
DAV:   2    -0.912257111019E+03   -0.41412E+00   -0.45288E+00 10152   0.294E+01    0.107E+01
DAV:   3    -0.911192323948E+03    0.10648E+01   -0.15204E+00 10056   0.196E+01    0.424E+00
DAV:   4    -0.911238784529E+03   -0.46461E-01   -0.38107E-01 10208   0.530E+00    0.176E+00
DAV:   5    -0.911216075889E+03    0.22709E-01   -0.14204E-01 10224   0.486E+00    0.783E-01
DAV:   6    -0.911211817254E+03    0.42586E-02   -0.29770E-02 10376   0.177E+00    0.339E-01
DAV:   7    -0.911212431808E+03   -0.61455E-03   -0.89667E-03 10528   0.774E-01    0.225E-01
DAV:   8    -0.911212418576E+03    0.13232E-04   -0.30520E-03  9928   0.603E-01    0.139E-01
DAV:   9    -0.911212431968E+03   -0.13392E-04   -0.84778E-04  8848   0.261E-01    0.580E-02
DAV:  10    -0.911212464621E+03   -0.32653E-04   -0.33377E-04  8096   0.150E-01    0.301E-02
DAV:  11    -0.911212468719E+03   -0.40974E-05   -0.10942E-04  5760   0.116E-01
   1 F= -.91121247E+03 E0= -.91121247E+03  d E =-.102035E-83
```

Its density was then held while many empty bands were found on other meshes. ε₂ is the sum of the squared dipoles of all the vertical transitions at each energy, broadened by Gaussians of 0.1 eV, since tetrahedra need too much memory in so large a cell. This treats electrons and holes as independent, so it has no excitons, no local fields and no transitions that need a phonon. These are the optical run's main settings.

```
ENCUT = 600
NBANDS = 516
ISMEAR = 0
SIGMA = 0.1
METAGGA = R2SCAN
LUSE_VDW = True
BPARAM = 11.95
CPARAM = 0.0093
ICHARG = 11
LOPTICS = True
OMEGAMAX = 120
NEDOS = 12001
CSHIFT = 1e-06
```

#### Convergence

On the 2×2×1 mesh VASP's real part begins with the static tensor:

```
  frequency dependent      REAL DIELECTRIC FUNCTION (independent particle, no local field effects) density-density
     E(ev)        X           Y           Z
    0.000000    6.478664    7.107297    6.332648
```

On the 3×3×2 mesh VASP's real part begins with the static tensor:

```
  frequency dependent      REAL DIELECTRIC FUNCTION (independent particle, no local field effects) density-density
     E(ev)        X           Y           Z
    0.000000    6.463007    7.077576    6.325073
```

| Mesh | Distinct points | Bands | Complete to (eV) | Least direct gap (eV) | ε₁(0) along x | Along y | Along z | Mean |
| --- | --- | --- | --- | --- | --- | --- | --- | --- |
| 2×2×1 | 4 | 520 | 22.84 | 1.683 | 6.477 | 7.105 | 6.331 | 6.638 |
| 3×3×2 | 10 | 528 | 23.3 | 1.683 | 6.461 | 7.076 | 6.324 | 6.620 |

A run is complete up to its top band's lowest level, measured from the valence top. VASP rounds the number of bands up to suit its processors, so two meshes can have unlike numbers. The finer mesh is the one used from here on. As a check, the static limit was also summed directly from the dipoles at the mesh's points, as ε = 1 + (8π e²/V) Σ w r²/ΔE, where r² is the squared dipole as a mean over x, y and z, with e² = 14.400 eV Å, V = 809.17 Å³ and w each point's weight with its spins. That gives 6.620, against 6.622 from VASP. Up to 20 eV, where both runs are complete, this sum is 6.409 on the coarser mesh and 6.380 on the finer. The table shows how this sum and the oscillator strengths build up with the transitions' energy.

| Up to (eV) | ε₁(0) so far | Electrons' worth of strength |
| --- | --- | --- |
| 2 | 1.082 | 0.17 |
| 3 | 1.915 | 3.49 |
| 4 | 3.094 | 11.89 |
| 5 | 3.879 | 21.11 |
| 6 | 4.502 | 32.16 |
| 7 | 5.063 | 46.06 |
| 8 | 5.455 | 58.85 |
| 9 | 5.705 | 69.35 |
| 10 | 5.851 | 77.02 |
| 12 | 6.015 | 88.44 |
| 14 | 6.128 | 99.65 |
| 16 | 6.222 | 112.07 |
| 18 | 6.304 | 125.89 |
| 20 | 6.380 | 142.06 |
| 22 | 6.469 | 165.01 |
| 24 | 6.537 | 185.89 |
| 26 | 6.567 | 196.79 |
| 28 | 6.578 | 201.57 |
| 30 | 6.582 | 203.68 |
| all | 6.620 | 247.58 |

A complete set of bands would give about the cell's 572 electrons, so 324 are missing, all in transitions above 23.3 eV. One electron's strength at the energy ΔE adds (4π e² ħ²/mV)/ΔE² = 1.70 eV²/ΔE² to the static permittivity. So the permittivity here is too low, by at most 324 × 1.70/23.3² = 1.02, and by less as far as those transitions lie higher.

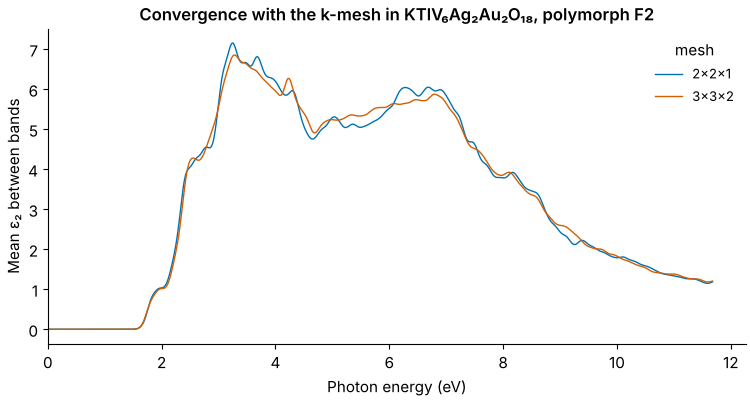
The mean ε₂ of transitions between bands on each k-mesh, as calculated, with no shift and no further smoothing.

#### The gap

The band edges were sought on the finer mesh and in a further run at the held density, at Γ and at the band edges' own points. These are VASP's levels in eV round the gap, where the edges and the least direct gap lie.

```
 k-point     1 :       0.0000    0.0000    0.0000
  band No.  band energies     occupation
    285       3.0351      2.00000
    286       3.4296      2.00000
    287       5.1122      0.00000
    288       5.2114      0.00000
 k-point     2 :       0.0000    0.3333    0.0000
  band No.  band energies     occupation
    285       3.0521      2.00000
    286       3.3930      2.00000
    287       5.0779      0.00000
    288       5.1532      0.00000
```

So r²SCAN+rVV10 has the valence top at Γ and the conduction bottom at (0, 0.333, 0), and its gap is 5.0779 − 3.4296 = 1.648 eV. The least direct gap is 1.683 eV, at Γ.

A semilocal functional tends to make gaps too narrow, so the levels were calculated again in the hybrid HSE06. A gap needs fewer k-points than a spectrum does. It was run at 500 eV on a 2×2×1 mesh, with the band edges' own points added at no weight where the mesh lacks them. r²SCAN was run first with the same settings and no rVV10, to give the starting orbitals and a gap to compare with.

```
 k-point     1 :       0.0000    0.0000    0.0000
  band No.  band energies     occupation
    285       3.0450      2.00000
    286       3.4435      2.00000
    287       5.1307      0.00000
    288       5.2294      0.00000
 k-point     3 :       0.0000    0.5000    0.0000
  band No.  band energies     occupation
    285       3.0725      2.00000
    286       3.3953      2.00000
    287       5.0843      0.00000
    288       5.1530      0.00000
```

Its gap is 5.0843 − 3.4435 = 1.641 eV, and its least direct gap among these few points 1.687 eV. The hybrid then took these settings and cycles.

```
ENCUT = 500
NBANDS = 336
GGA = PE
LHFCALC = True
HFSCREEN = 0.20787
PRECFOCK = Fast
```

```
       N       E                     dE             d eps       ncg     rms          rms(c)
DAV:   1    -0.527692964679E+03   -0.52769E+03   -0.11292E+01  6096   0.323E+01    0.103E+01
DAV:   2    -0.526958093267E+03    0.73487E+00   -0.19014E+00  6320   0.144E+01    0.791E+00
DAV:   3    -0.527115165348E+03   -0.15707E+00   -0.87041E-01  6720   0.692E+00    0.652E+00
DAV:   4    -0.527047429074E+03    0.67736E-01   -0.18019E-01  6240   0.395E+00    0.483E+00
DAV:   5    -0.527059460235E+03   -0.12031E-01   -0.13121E-01  5936   0.182E+00    0.369E+00
DAV:   6    -0.527056915956E+03    0.25443E-02   -0.20289E-02  4912   0.149E+00    0.284E+00
DAV:   7    -0.527055902919E+03    0.10130E-02   -0.69743E-03  3760   0.794E-01    0.221E+00
DAV:   8    -0.527055676499E+03    0.22642E-03   -0.20742E-03  2688   0.473E-01
   1 F= -.52705568E+03 E0= -.52705568E+03  d E =-.118625E-39
```

These are its levels at every point that was run.

```
 k-point     1 :       0.0000    0.0000    0.0000
  band No.  band energies     occupation
    285       2.5375      2.00000
    286       3.0119      2.00000
    287       5.5480      0.00000
    288       5.6447      0.00000
 k-point     2 :       0.5000    0.0000    0.0000
  band No.  band energies     occupation
    285       2.5045      2.00000
    286       2.9980      2.00000
    287       5.5814      0.00000
    288       5.6162      0.00000
 k-point     3 :       0.0000    0.5000    0.0000
  band No.  band energies     occupation
    285       2.5439      2.00000
    286       2.9594      2.00000
    287       5.5063      0.00000
    288       5.5456      0.00000
 k-point     4 :       0.5000    0.5000    0.0000
  band No.  band energies     occupation
    285       2.4867      2.00000
    286       2.9220      2.00000
    287       5.5874      0.00000
    288       5.6175      0.00000
 k-point     5 :       0.0000    0.3333    0.0000
  band No.  band energies     occupation
    285       2.5403      2.00000
    286       2.9708      2.00000
    287       5.5178      0.00000
    288       5.5655      0.00000
```

The valence top lies at Γ and the conduction bottom at (0, 0.5, 0), so the gap is 5.5063 − 3.0119 = 2.494 eV. Among these points the least direct gap is 2.536 eV, at Γ. At the same settings the hybrid thus changes the gap by +0.854 eV. Those settings, with no rVV10, a lower cutoff and fewer points, take the gap from r²SCAN+rVV10's 1.648 to 1.641 eV, which no error bar here covers. Against the gap of the spectrum's own bands, HSE06's lies 2.4944 − 1.6483 = 0.8461 eV higher. Moving all their empty levels up by that puts their least direct gap at 1.683 + 0.846 = 2.53 eV.

For an error bar both were run again on a 1×1×1 mesh. First r²SCAN, then HSE06:

```
 k-point     1 :       0.0000    0.0000    0.0000
  band No.  band energies     occupation
    285       3.0412      2.00000
    286       3.4405      2.00000
    287       5.1293      0.00000
    288       5.2248      0.00000
 k-point     2 :       0.0000    0.3333    0.0000
  band No.  band energies     occupation
    285       3.0626      2.00000
    286       3.4035      2.00000
    287       5.0958      0.00000
    288       5.1678      0.00000
```

```
 k-point     1 :       0.0000    0.0000    0.0000
  band No.  band energies     occupation
    285       2.5205      2.00000
    286       2.9824      2.00000
    287       5.5531      0.00000
    288       5.6455      0.00000
 k-point     2 :       0.0000    0.3333    0.0000
  band No.  band energies     occupation
    285       2.5192      2.00000
    286       2.9500      2.00000
    287       5.5198      0.00000
    288       5.5600      0.00000
```

Here the gaps are 5.0958 − 3.4405 = 1.655 eV and 5.5198 − 2.9824 = 2.537 eV, so the hybrid's change is +0.882 eV. HSE06's gaps on the two meshes differ by |2.4944 − 2.5374| = 0.0430 eV.

Heavy atoms' orbitals make up part of the band edges, so r²SCAN was also run with spinors and spin–orbit coupling, self-consistently on a 2×2×2 mesh with the band edges' own points added. These are the edges without the coupling, and then with it, where each level holds one electron.

```
 k-point     1 :       0.0000    0.0000    0.0000
  band No.  band energies     occupation
    285       3.0497      2.00000
    286       3.4469      2.00000
    287       5.1325      0.00000
    288       5.2317      0.00000
 k-point     3 :       0.0000    0.5000    0.0000
  band No.  band energies     occupation
    285       3.0757      2.00000
    286       3.3992      2.00000
    287       5.0866      0.00000
    288       5.1552      0.00000
```

```
 k-point     1 :       0.0000    0.0000    0.0000
  band No.  band energies     occupation
    569       3.1625      1.00000
    570       3.1625      1.00000
    571       3.5224      1.00000
    572       3.5224      1.00000
    573       5.1292      0.00000
    574       5.1292      0.00000
    575       5.2295      0.00000
    576       5.2295      0.00000
 k-point     3 :       0.0000    0.5000    0.0000
  band No.  band energies     occupation
    569       3.1734      1.00000
    570       3.1734      1.00000
    571       3.4807      1.00000
    572       3.4807      1.00000
    573       5.0851      0.00000
    574       5.0852      0.00000
    575       5.1543      0.00000
    576       5.1543      0.00000
```

The gap goes from 5.0866 − 3.4469 = 1.640 eV to 5.0851 − 3.5224 = 1.563 eV, a change of -0.077 eV. Added to HSE06's gap, that gives 2.42 eV. The spectrum below leaves the coupling out.

#### Which transitions are allowed

A transition's oscillator strength along an axis is f = ΔE |r|² / (ħ²/2m), with r the dipole between its two states, read from VASP's file WAVEDER. It is added up over degenerate levels, for one spin. ħ²/2m is 3.810 eV Å². Here and below, physical constants are CODATA's. V1 is the highest filled band and C1 the lowest empty one. Here a transition counts as allowed if f reaches 0.05 along some axis, as forbidden if it stays under 0.001, and as weak in between. These are the lowest at the points of the further run, among those from at most the 11 highest filled bands to at most the 7 lowest empty ones, with r²SCAN+rVV10's own energies.

At Γ:

| ΔE (eV) | From | To | r² along x, y, z (Å²) | f along x | f along y | f along z | Kind |
| --- | --- | --- | --- | --- | --- | --- | --- |
| 1.683 | V1 (Au d 37%, O p 29% and V d 12%) | C1 (V d 78% and O p 13%) | 0.0028, 0.0001, 0.0042 | 0.0012 | 0.0000 | 0.0018 | weak |
| 1.782 | V1 (Au d 37%, O p 29% and V d 12%) | C2 (V d 76% and O p 15%) | 0.0017, 0.0042, 0.0104 | 0.0008 | 0.0020 | 0.0049 | weak |
| 1.870 | V1 (Au d 37%, O p 29% and V d 12%) | C3 (V d 77% and O p 17%) | 0.0301, 0.0042, 0.0075 | 0.0148 | 0.0020 | 0.0037 | weak |
| 1.926 | V1 (Au d 37%, O p 29% and V d 12%) | C4 (V d 80% and O p 13%) | 0.0020, 0.0084, 0.1153 | 0.0010 | 0.0043 | 0.0583 | allowed |
| 1.970 | V1 (Au d 37%, O p 29% and V d 12%) | C5 (V d 80% and O p 14%) | 0.0509, 0.0040, 0.0078 | 0.0263 | 0.0021 | 0.0040 | weak |
| 1.972 | V1 (Au d 37%, O p 29% and V d 12%) | C6 (V d 77% and O p 16%) | 0.0863, 0.0083, 0.0296 | 0.0447 | 0.0043 | 0.0153 | weak |
| 2.040 | V1 (Au d 37%, O p 29% and V d 12%) | C7 (V d 75% and O p 18%) | 0.0199, 0.0038, 0.0192 | 0.0106 | 0.0020 | 0.0103 | weak |
| 2.077 | V2 (Ag d 34%, O p 31% and Au d 21%) | C1 (V d 78% and O p 13%) | 0.0014, 0.0012, 0.0156 | 0.0008 | 0.0006 | 0.0085 | weak |
| 2.141 | V3 (Ag d 39%, O p 31% and Au d 17%) | C1 (V d 78% and O p 13%) | 0.0026, 0.0389, 0.0047 | 0.0014 | 0.0218 | 0.0027 | weak |
| 2.176 | V2 (Ag d 34%, O p 31% and Au d 21%) | C2 (V d 76% and O p 15%) | 0.0297, 0.0079, 0.0292 | 0.0170 | 0.0045 | 0.0167 | weak |
| 2.186 | V4 (Ag d 46% and O p 32%) | C1 (V d 78% and O p 13%) | 0.0092, 0.0193, 0.0004 | 0.0053 | 0.0111 | 0.0002 | weak |
| 2.239 | V5 (Ag d 36%, O p 31% and Au d 20%) | C1 (V d 78% and O p 13%) | 0.0194, 0.0084, 0.0029 | 0.0114 | 0.0049 | 0.0017 | weak |

At (0, 0.333, 0):

| ΔE (eV) | From | To | r² along x, y, z (Å²) | f along x | f along y | f along z | Kind |
| --- | --- | --- | --- | --- | --- | --- | --- |
| 1.685 | V1 (Au d 39%, O p 28% and V d 12%) | C1 (V d 79% and O p 11%) | 0.0032, 0.0291, 0.0087 | 0.0014 | 0.0129 | 0.0039 | weak |
| 1.760 | V1 (Au d 39%, O p 28% and V d 12%) | C2 (V d 75% and O p 19%) | 0.0048, 0.0021, 0.0117 | 0.0022 | 0.0010 | 0.0054 | weak |
| 1.898 | V1 (Au d 39%, O p 28% and V d 12%) | C3 (V d 79% and O p 13%) | 0.0318, 0.0353, 0.0095 | 0.0158 | 0.0176 | 0.0047 | weak |
| 1.918 | V1 (Au d 39%, O p 28% and V d 12%) | C4 (V d 80% and O p 13%) | 0.0161, 0.0746, 0.0144 | 0.0081 | 0.0375 | 0.0073 | weak |
| 1.975 | V1 (Au d 39%, O p 28% and V d 12%) | C5 (V d 80% and O p 13%) | 0.0554, 0.0156, 0.1062 | 0.0287 | 0.0081 | 0.0550 | allowed |
| 2.026 | V2 (O p 33%, Ag d 33% and Au d 21%) | C1 (V d 79% and O p 11%) | 0.0098, 0.0118, 0.0455 | 0.0052 | 0.0063 | 0.0242 | weak |
| 2.030 | V1 (Au d 39%, O p 28% and V d 12%) | C6 (V d 75% and O p 15%) | 0.0249, 0.0064, 0.0882 | 0.0133 | 0.0034 | 0.0470 | weak |
| 2.066 | V1 (Au d 39%, O p 28% and V d 12%) | C7 (V d 81% and O p 13%) | 0.0055, 0.0037, 0.0006 | 0.0030 | 0.0020 | 0.0003 | weak |
| 2.101 | V2 (O p 33%, Ag d 33% and Au d 21%) | C2 (V d 75% and O p 19%) | 0.0069, 0.0128, 0.0045 | 0.0038 | 0.0071 | 0.0025 | weak |
| 2.110 | V3 (Ag d 42%, O p 35% and Au d 12%) | C1 (V d 79% and O p 11%) | 0.0081, 0.1534, 0.0115 | 0.0045 | 0.0849 | 0.0064 | allowed |
| 2.152 | V4 (Ag d 38%, O p 32% and Au d 16%) | C1 (V d 79% and O p 11%) | 0.0004, 0.0265, 0.0072 | 0.0002 | 0.0150 | 0.0041 | weak |
| 2.185 | V3 (Ag d 42%, O p 35% and Au d 12%) | C2 (V d 75% and O p 19%) | 0.0223, 0.0082, 0.0031 | 0.0128 | 0.0047 | 0.0018 | weak |

The lowest transition, at Γ, goes from Au d 37%, O p 29% and V d 12% to V d 78% and O p 13%. It is weak, with f = 0.002 along z. The lowest allowed one at the points listed lies 0.243 eV higher, at Γ.

#### The spectrum

These are rows of VASP's imaginary part, every 0.1 eV and then every 0.5, on the 3×3×2 mesh, from just under the gap, before any shift.

```
  frequency dependent IMAGINARY DIELECTRIC FUNCTION (independent particle, no local field effects) density-density
     E(ev)      X         Y         Z
    1.400000    0.000003    0.000009    0.000004
    1.500000    0.000668    0.001215    0.000735
    1.600000    0.032845    0.032019    0.027513
    1.700000    0.329367    0.193766    0.258502
    1.800000    0.806476    0.369978    0.803306
    1.900000    1.044580    0.537532    1.199133
    2.000000    0.992480    0.666455    1.403718
    2.100000    0.781260    1.081345    1.428443
    2.200000    1.163781    1.821964    1.803753
    2.300000    1.848144    3.071666    2.180992
    2.400000    2.679576    5.252662    2.641217
    2.500000    3.077776    6.433741    3.141570
    2.600000    3.633320    5.710706    3.304343
    2.700000    4.477033    4.791975    3.607415
    2.800000    5.059407    4.760281    4.007280
    2.900000    5.248266    5.399500    4.385565
    3.000000    5.332159    6.504441    4.853625
    3.100000    5.746187    7.360276    5.475262
    3.200000    5.971023    8.298855    5.776836
    3.300000    5.834762    8.673334    6.030690
    3.400000    5.615375    8.318857    6.104103
    3.500000    5.786981    7.660915    6.387394
    3.600000    5.722576    7.051423    6.726367
    3.700000    5.302022    7.014164    6.846189
    3.800000    4.765814    7.012870    6.961024
    3.900000    4.572692    6.654626    7.064773
    4.000000    4.537585    6.383605    6.915664
    4.100000    4.501669    6.132137    6.928713
    4.200000    4.734603    6.007534    7.866710
    4.300000    4.826789    5.947931    7.317651
    4.400000    4.996748    5.760382    6.094740
    4.500000    5.228667    5.514974    5.441028
    4.600000    5.172602    5.251339    4.894703
    4.700000    5.222802    5.191883    4.293215
    4.800000    5.611384    5.471976    4.172978
    4.900000    5.954430    5.540635    4.196279
    5.000000    6.246240    5.312169    4.167894
    5.100000    6.205822    5.321520    4.123471
    5.200000    6.215595    5.439458    4.156937
    5.300000    6.309650    5.454330    4.296036
    5.400000    6.405129    5.373558    4.228900
    5.500000    6.383642    5.405840    4.176252
    5.600000    6.079780    5.737072    4.290903
    5.700000    5.794167    6.144849    4.497097
    5.800000    5.719145    6.271022    4.670984
    5.900000    5.764884    6.109565    4.733279
    6.000000    5.814450    5.997237    4.925197
    6.100000    5.713354    6.088486    5.155199
    6.200000    5.534704    6.084129    5.251611
    6.300000    5.480323    5.934503    5.503569
    6.400000    5.460297    5.895547    5.755783
    6.500000    5.652902    5.860827    5.708954
    6.600000    5.832176    5.711849    5.571411
    6.700000    5.919550    5.868003    5.543947
    6.800000    5.882450    6.243207    5.497180
    6.900000    5.868666    6.193355    5.328923
    7.000000    5.821678    5.930138    5.183206
    7.100000    5.718133    5.721526    4.902599
    7.200000    5.602807    5.525799    4.571723
    7.300000    5.509246    5.109038    4.140272
    7.400000    5.200142    4.718930    3.891712
    7.500000    5.025438    4.641258    3.880852
    7.600000    4.800479    4.597971    3.846755
    7.700000    4.504707    4.480443    3.680563
    7.800000    4.304009    4.150965    3.529927
    7.900000    4.184223    4.121011    3.312640
    8.000000    4.139610    4.099896    3.344426
    8.100000    4.193930    3.932786    3.638360
    8.200000    4.125109    3.731061    3.555316
    8.300000    3.912540    3.554991    3.388609
    8.400000    3.663647    3.362136    3.321184
    8.500000    3.545505    3.234112    3.305467
    8.600000    3.512123    3.148393    3.176141
    8.700000    3.274170    2.984452    2.831017
    8.800000    2.954374    2.826483    2.691666
    8.900000    2.762671    2.748332    2.491480
    9.000000    2.771264    2.723538    2.304623
    9.100000    2.761454    2.602102    2.324489
    9.200000    2.657138    2.462888    2.253858
    9.300000    2.508896    2.392183    2.083990
    9.400000    2.350386    2.321180    1.874005
    9.500000    2.223096    2.227741    1.753260
    9.600000    2.118656    2.197106    1.732700
    9.700000    2.051923    2.201983    1.759357
    9.800000    1.987857    2.140845    1.689842
    9.900000    1.966327    2.025572    1.630309
   10.000000    1.942518    1.896209    1.648553
   10.100000    1.864116    1.789837    1.596400
   10.200000    1.776917    1.787772    1.539391
   10.300000    1.647797    1.745421    1.516848
   10.400000    1.591102    1.640889    1.506891
   10.500000    1.579574    1.517466    1.520396
   10.600000    1.510560    1.406536    1.452918
   10.700000    1.459811    1.355956    1.428786
   10.800000    1.457231    1.317922    1.419718
   10.900000    1.416972    1.367108    1.364408
   11.000000    1.427373    1.394331    1.317127
   11.100000    1.361948    1.353786    1.308466
   11.200000    1.279218    1.299948    1.290432
   11.300000    1.262813    1.251236    1.268489
   11.400000    1.275647    1.196604    1.302295
   11.500000    1.251430    1.128275    1.274145
   11.600000    1.248976    1.094073    1.209524
   12.000000    1.246460    1.103385    1.188884
   12.500000    1.192433    1.086184    1.278798
   13.000000    1.092609    1.135549    1.206072
   13.500000    1.097883    1.150618    1.148799
   14.000000    1.120234    1.216376    1.139803
   14.500000    1.130079    1.175502    1.114162
   15.000000    1.074429    1.107712    1.053346
   15.500000    1.101099    1.105901    1.069483
   16.000000    1.124639    1.133079    1.060669
   16.500000    1.090845    1.072598    1.030510
   17.000000    1.137923    1.025860    1.116306
   17.500000    1.083826    0.969784    1.124571
   18.000000    1.108470    1.020978    1.134708
   18.500000    1.129164    1.031283    1.192131
   19.000000    1.084496    1.092751    1.208200
   19.500000    1.089961    1.206114    1.226997
   20.000000    1.111063    1.281638    1.272321
   20.500000    1.302097    1.361301    1.542307
   21.000000    1.559977    1.542709    1.851636
   21.500000    1.486235    1.353590    1.356450
   22.000000    1.570544    1.395383    1.304593
   22.500000    1.164942    1.279860    1.227374
   23.000000    1.218646    1.490991    1.272243
```

Every transition under 30 eV was moved up by the 0.846 eV that brings the gap to HSE06's, with its dipole kept, and ε₁ was found again. That takes the mean static permittivity from 6.62 to 5.77, with principal values from 5.30 to 6.24.

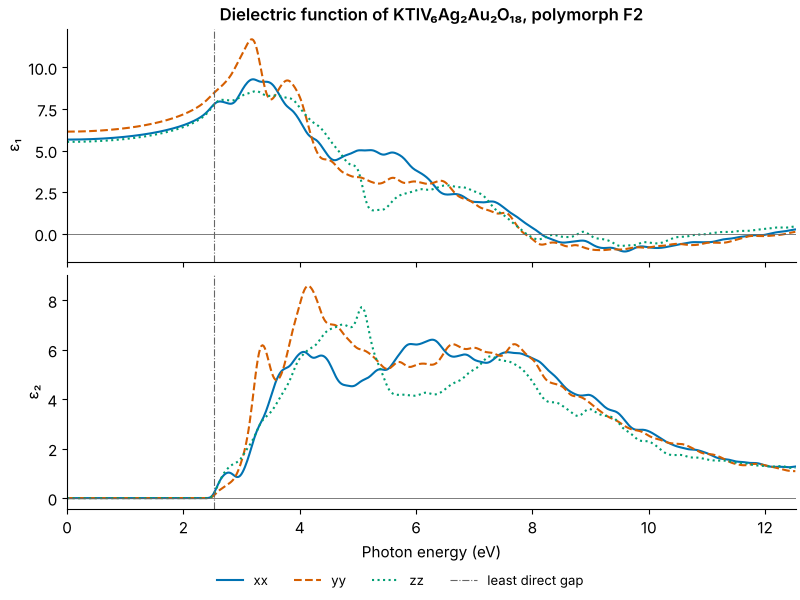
The real (top) and imaginary (bottom) diagonal parts of the dielectric tensor from independent transitions in r²SCAN+rVV10, moved up by 0.85 eV to HSE06's gap, smoothed by 0.05 eV.

The table gives the tensor that results, in the axes above, each value as a mean over 0.02 eV. The complex index is n + ik = √ε, the absorption coefficient is α = 4πk/λ, and the reflectance face on is |(√ε − 1)/(√ε + 1)|². In the table n, k and α are those of the mean of the tensor's diagonal, and R is the mean over its three principal polarisations.

| Energy (eV) | ε₁ xx | ε₁ yy | ε₁ zz | ε₁ xy | ε₁ xz | ε₁ yz | ε₂ xx | ε₂ yy | ε₂ zz | ε₂ xy | ε₂ xz | ε₂ yz | n | k | α (1/µm) | R (%) |
| --- | --- | --- | --- | --- | --- | --- | --- | --- | --- | --- | --- | --- | --- | --- | --- | --- |
| 0.0 | 5.66 | 6.14 | 5.52 | -0.04 | 0.20 | 0.27 | 0.00 | 0.00 | 0.00 | 0.00 | 0.00 | 0.00 | 2.402 | 0.000 | 0.00 | 17.0 |
| 0.5 | 5.70 | 6.18 | 5.56 | -0.04 | 0.20 | 0.27 | 0.00 | 0.00 | 0.00 | 0.00 | 0.00 | 0.00 | 2.411 | 0.000 | 0.00 | 17.1 |
| 1.0 | 5.83 | 6.34 | 5.69 | -0.05 | 0.21 | 0.28 | 0.00 | 0.00 | 0.00 | 0.00 | 0.00 | 0.00 | 2.440 | 0.000 | 0.00 | 17.5 |
| 1.5 | 6.07 | 6.64 | 5.95 | -0.06 | 0.23 | 0.30 | 0.00 | 0.00 | 0.00 | 0.00 | 0.00 | 0.00 | 2.494 | 0.000 | 0.00 | 18.2 |
| 1.6 | 6.14 | 6.72 | 6.02 | -0.06 | 0.23 | 0.31 | 0.00 | 0.00 | 0.00 | 0.00 | 0.00 | 0.00 | 2.509 | 0.000 | 0.00 | 18.5 |
| 1.7 | 6.22 | 6.81 | 6.10 | -0.06 | 0.24 | 0.31 | 0.00 | 0.00 | 0.00 | 0.00 | 0.00 | 0.00 | 2.525 | 0.000 | 0.00 | 18.7 |
| 1.8 | 6.31 | 6.92 | 6.19 | -0.07 | 0.25 | 0.32 | 0.00 | 0.00 | 0.00 | 0.00 | 0.00 | 0.00 | 2.544 | 0.000 | 0.00 | 18.9 |
| 1.9 | 6.41 | 7.04 | 6.29 | -0.07 | 0.26 | 0.33 | 0.00 | 0.00 | 0.00 | 0.00 | 0.00 | 0.00 | 2.565 | 0.000 | 0.00 | 19.2 |
| 2.0 | 6.52 | 7.17 | 6.41 | -0.08 | 0.27 | 0.34 | 0.00 | 0.00 | 0.00 | 0.00 | 0.00 | 0.00 | 2.588 | 0.000 | 0.00 | 19.6 |
| 2.1 | 6.65 | 7.33 | 6.55 | -0.09 | 0.29 | 0.35 | 0.00 | 0.00 | 0.00 | 0.00 | 0.00 | 0.00 | 2.616 | 0.000 | 0.00 | 19.9 |
| 2.2 | 6.81 | 7.51 | 6.71 | -0.10 | 0.31 | 0.36 | 0.00 | 0.00 | 0.00 | 0.00 | 0.00 | 0.00 | 2.648 | 0.000 | 0.00 | 20.4 |
| 2.3 | 7.01 | 7.73 | 6.92 | -0.11 | 0.34 | 0.37 | 0.00 | 0.00 | 0.00 | 0.00 | 0.00 | 0.00 | 2.687 | 0.000 | 0.00 | 20.9 |
| 2.4 | 7.28 | 8.02 | 7.20 | -0.13 | 0.40 | 0.38 | 0.00 | 0.00 | 0.00 | 0.00 | 0.00 | 0.00 | 2.738 | 0.000 | 0.00 | 21.6 |
| 2.5 | 7.70 | 8.38 | 7.63 | -0.15 | 0.52 | 0.36 | 0.00 | 0.00 | 0.00 | 0.00 | 0.00 | 0.00 | 2.811 | 0.000 | 0.00 | 22.5 |
| 2.6 | 7.99 | 8.69 | 8.04 | -0.24 | 0.58 | 0.33 | 0.62 | 0.30 | 0.56 | -0.01 | 0.32 | -0.10 | 2.872 | 0.086 | 2.26 | 23.4 |
| 2.7 | 7.91 | 9.02 | 8.04 | -0.30 | 0.36 | 0.48 | 0.97 | 0.45 | 1.05 | -0.20 | 0.54 | -0.28 | 2.889 | 0.142 | 3.89 | 23.7 |
| 2.8 | 7.78 | 9.41 | 8.01 | -0.08 | 0.04 | 0.81 | 1.08 | 0.61 | 1.30 | -0.33 | 0.58 | -0.30 | 2.903 | 0.172 | 4.87 | 24.0 |
| 2.9 | 7.93 | 10.05 | 8.02 | 0.05 | -0.23 | 1.14 | 0.83 | 0.85 | 1.42 | -0.15 | 0.29 | 0.00 | 2.949 | 0.175 | 5.15 | 24.4 |
| 3.0 | 8.60 | 10.73 | 8.30 | -0.04 | -0.13 | 1.15 | 0.92 | 1.47 | 1.60 | -0.07 | -0.04 | 0.43 | 3.043 | 0.218 | 6.64 | 25.6 |
| 3.1 | 9.12 | 11.43 | 8.41 | -0.12 | 0.08 | 0.99 | 1.50 | 2.37 | 2.03 | -0.10 | -0.10 | 0.73 | 3.123 | 0.315 | 9.88 | 26.7 |
| 3.2 | 9.35 | 11.87 | 8.56 | -0.14 | 0.19 | 0.77 | 2.31 | 4.16 | 2.35 | -0.15 | -0.09 | 1.00 | 3.184 | 0.462 | 14.98 | 27.9 |
| 3.3 | 9.12 | 10.59 | 8.56 | -0.18 | 0.27 | 0.32 | 2.94 | 6.12 | 2.95 | -0.30 | -0.07 | 1.18 | 3.136 | 0.638 | 21.34 | 28.3 |
| 3.4 | 9.14 | 8.62 | 8.30 | 0.04 | 0.38 | -0.19 | 3.35 | 6.21 | 3.26 | -0.37 | -0.03 | 0.92 | 3.031 | 0.706 | 24.32 | 27.8 |
| 3.5 | 9.11 | 7.91 | 8.28 | 0.07 | 0.50 | -0.19 | 4.07 | 5.15 | 3.45 | -0.29 | 0.08 | 0.39 | 2.988 | 0.707 | 25.07 | 27.2 |
| 3.6 | 8.67 | 8.44 | 8.32 | 0.18 | 0.49 | 0.13 | 4.82 | 4.66 | 3.81 | -0.38 | 0.36 | 0.26 | 3.004 | 0.737 | 26.91 | 27.5 |
| 3.7 | 8.02 | 9.04 | 8.23 | 0.45 | 0.25 | 0.29 | 5.22 | 5.05 | 4.23 | -0.24 | 0.39 | 0.44 | 3.013 | 0.802 | 30.07 | 28.0 |
| 3.8 | 7.57 | 9.30 | 8.16 | 0.46 | 0.26 | 0.20 | 5.26 | 6.00 | 4.59 | 0.13 | 0.39 | 0.58 | 3.018 | 0.875 | 33.70 | 28.5 |
| 3.9 | 7.34 | 8.89 | 8.07 | 0.20 | 0.13 | 0.07 | 5.57 | 7.01 | 5.19 | 0.35 | 0.51 | 0.65 | 3.011 | 0.984 | 38.88 | 29.3 |
| 4.0 | 6.81 | 8.31 | 7.56 | -0.10 | -0.04 | -0.06 | 5.86 | 7.83 | 5.68 | 0.35 | 0.47 | 0.56 | 2.958 | 1.092 | 44.25 | 29.7 |
| 4.1 | 6.16 | 7.13 | 7.15 | -0.37 | -0.19 | -0.03 | 5.95 | 8.63 | 5.91 | 0.19 | 0.35 | 0.57 | 2.869 | 1.190 | 49.47 | 29.9 |
| 4.2 | 5.76 | 5.76 | 6.74 | -0.44 | -0.14 | -0.22 | 5.65 | 8.54 | 6.08 | -0.19 | 0.24 | 0.69 | 2.755 | 1.226 | 52.18 | 29.4 |
| 4.3 | 5.63 | 4.81 | 6.55 | -0.21 | -0.26 | -0.51 | 5.72 | 8.01 | 6.23 | -0.48 | 0.29 | 0.49 | 2.684 | 1.240 | 54.04 | 29.1 |
| 4.4 | 5.14 | 4.44 | 6.22 | 0.17 | -0.43 | -0.52 | 5.79 | 7.24 | 6.59 | -0.47 | 0.11 | 0.23 | 2.614 | 1.252 | 55.81 | 28.7 |
| 4.5 | 4.60 | 4.47 | 5.71 | 0.31 | -0.43 | -0.53 | 5.55 | 7.02 | 6.83 | -0.18 | -0.15 | 0.06 | 2.555 | 1.265 | 57.71 | 28.3 |
| 4.6 | 4.36 | 4.21 | 5.26 | 0.16 | -0.34 | -0.51 | 4.99 | 7.03 | 6.88 | -0.02 | -0.35 | -0.18 | 2.492 | 1.264 | 58.94 | 27.7 |
| 4.7 | 4.55 | 3.76 | 4.85 | 0.09 | -0.22 | -0.37 | 4.61 | 6.83 | 7.03 | -0.14 | -0.52 | -0.42 | 2.444 | 1.259 | 59.97 | 27.2 |
| 4.8 | 4.74 | 3.59 | 4.32 | 0.20 | -0.01 | -0.06 | 4.56 | 6.49 | 7.00 | -0.12 | -0.69 | -0.62 | 2.405 | 1.251 | 60.87 | 26.9 |
| 4.9 | 4.84 | 3.42 | 4.09 | 0.27 | 0.26 | 0.28 | 4.50 | 6.27 | 6.84 | -0.05 | -0.72 | -0.49 | 2.375 | 1.235 | 61.34 | 26.7 |
| 5.0 | 5.04 | 3.42 | 4.06 | 0.32 | 0.44 | 0.35 | 4.63 | 6.02 | 7.41 | 0.16 | -0.78 | -0.41 | 2.397 | 1.255 | 63.62 | 27.1 |
| 5.1 | 4.99 | 3.33 | 2.40 | 0.05 | 0.98 | 0.61 | 4.79 | 6.00 | 7.91 | 0.35 | -0.73 | -0.33 | 2.320 | 1.344 | 69.46 | 28.4 |
| 5.2 | 5.03 | 3.15 | 1.38 | -0.13 | 1.17 | 0.60 | 4.89 | 5.85 | 6.56 | 0.18 | -0.12 | -0.08 | 2.211 | 1.304 | 68.74 | 27.8 |
| 5.3 | 4.98 | 3.02 | 1.42 | -0.15 | 0.94 | 0.66 | 5.15 | 5.65 | 5.68 | 0.19 | 0.15 | -0.07 | 2.176 | 1.262 | 67.79 | 26.8 |
| 5.4 | 4.74 | 3.00 | 1.42 | -0.35 | 0.80 | 0.75 | 5.24 | 5.38 | 5.18 | 0.13 | 0.22 | 0.11 | 2.138 | 1.231 | 67.37 | 26.0 |
| 5.5 | 4.79 | 3.21 | 1.54 | -0.49 | 0.76 | 0.73 | 5.15 | 5.17 | 4.50 | -0.10 | 0.22 | 0.33 | 2.127 | 1.161 | 64.71 | 24.6 |
| 5.6 | 4.92 | 3.42 | 2.01 | -0.40 | 0.81 | 0.58 | 5.45 | 5.35 | 4.20 | -0.44 | 0.31 | 0.47 | 2.182 | 1.145 | 65.00 | 24.1 |
| 5.7 | 4.76 | 3.22 | 2.29 | -0.11 | 0.77 | 0.47 | 5.78 | 5.55 | 4.17 | -0.53 | 0.47 | 0.48 | 2.193 | 1.178 | 68.05 | 24.3 |
| 5.8 | 4.53 | 3.01 | 2.40 | 0.00 | 0.64 | 0.40 | 6.12 | 5.40 | 4.19 | -0.44 | 0.59 | 0.52 | 2.181 | 1.200 | 70.57 | 24.4 |
| 5.9 | 4.06 | 3.12 | 2.49 | 0.05 | 0.51 | 0.31 | 6.26 | 5.27 | 4.15 | -0.47 | 0.55 | 0.51 | 2.163 | 1.208 | 72.24 | 24.3 |
| 6.0 | 3.79 | 3.15 | 2.61 | 0.15 | 0.56 | 0.26 | 6.19 | 5.40 | 4.13 | -0.50 | 0.54 | 0.47 | 2.158 | 1.214 | 73.84 | 24.3 |
| 6.1 | 3.61 | 3.06 | 2.70 | 0.33 | 0.57 | 0.29 | 6.26 | 5.45 | 4.23 | -0.47 | 0.72 | 0.41 | 2.155 | 1.233 | 76.22 | 24.6 |
| 6.2 | 3.35 | 2.97 | 2.62 | 0.38 | 0.35 | 0.36 | 6.36 | 5.42 | 4.28 | -0.31 | 0.86 | 0.48 | 2.134 | 1.255 | 78.83 | 24.8 |
| 6.3 | 2.95 | 3.05 | 2.68 | 0.36 | 0.14 | 0.29 | 6.44 | 5.37 | 4.17 | -0.30 | 0.77 | 0.59 | 2.116 | 1.259 | 80.39 | 24.7 |
| 6.4 | 2.51 | 3.20 | 2.83 | 0.44 | 0.13 | 0.22 | 6.24 | 5.56 | 4.23 | -0.24 | 0.68 | 0.59 | 2.110 | 1.266 | 82.14 | 25.0 |
| 6.5 | 2.34 | 3.14 | 2.92 | 0.45 | 0.05 | 0.20 | 5.91 | 5.97 | 4.40 | -0.16 | 0.71 | 0.62 | 2.110 | 1.286 | 84.71 | 25.3 |
| 6.6 | 2.37 | 2.72 | 2.88 | 0.45 | -0.04 | 0.14 | 5.71 | 6.25 | 4.60 | -0.12 | 0.62 | 0.67 | 2.096 | 1.317 | 88.13 | 25.8 |
| 6.7 | 2.40 | 2.30 | 2.79 | 0.45 | -0.09 | 0.05 | 5.73 | 6.19 | 4.71 | -0.04 | 0.59 | 0.74 | 2.071 | 1.338 | 90.84 | 26.1 |
| 6.8 | 2.28 | 2.11 | 2.80 | 0.40 | -0.13 | -0.16 | 5.81 | 6.04 | 4.81 | -0.02 | 0.47 | 0.76 | 2.056 | 1.351 | 93.14 | 26.3 |
| 6.9 | 2.01 | 2.04 | 2.72 | 0.41 | -0.12 | -0.35 | 5.80 | 6.02 | 5.07 | -0.08 | 0.45 | 0.59 | 2.040 | 1.381 | 96.55 | 26.9 |
| 7.0 | 1.90 | 1.82 | 2.53 | 0.52 | -0.20 | -0.38 | 5.57 | 6.11 | 5.19 | -0.07 | 0.33 | 0.36 | 2.010 | 1.399 | 99.22 | 27.2 |
| 7.1 | 1.89 | 1.56 | 2.44 | 0.64 | -0.09 | -0.31 | 5.53 | 6.01 | 5.38 | 0.04 | 0.17 | 0.16 | 1.992 | 1.415 | 101.86 | 27.5 |
| 7.2 | 1.89 | 1.46 | 2.17 | 0.65 | 0.08 | -0.08 | 5.45 | 5.89 | 5.66 | 0.24 | 0.17 | -0.01 | 1.974 | 1.435 | 104.73 | 27.8 |
| 7.3 | 1.96 | 1.34 | 1.68 | 0.54 | 0.17 | 0.20 | 5.54 | 5.90 | 5.77 | 0.40 | 0.28 | 0.12 | 1.953 | 1.468 | 108.64 | 28.3 |
| 7.4 | 1.86 | 1.18 | 1.35 | 0.40 | 0.13 | 0.16 | 5.77 | 5.78 | 5.61 | 0.45 | 0.40 | 0.33 | 1.919 | 1.490 | 111.72 | 28.6 |
| 7.5 | 1.60 | 1.27 | 1.13 | 0.29 | 0.03 | 0.13 | 5.89 | 5.74 | 5.55 | 0.45 | 0.39 | 0.31 | 1.899 | 1.508 | 114.60 | 28.9 |
| 7.6 | 1.30 | 1.19 | 0.86 | 0.21 | 0.05 | 0.23 | 5.91 | 6.10 | 5.54 | 0.40 | 0.25 | 0.41 | 1.881 | 1.555 | 119.78 | 29.8 |
| 7.7 | 1.10 | 0.64 | 0.54 | 0.25 | 0.23 | 0.14 | 5.86 | 6.27 | 5.40 | 0.37 | 0.30 | 0.59 | 1.824 | 1.602 | 125.02 | 30.8 |
| 7.8 | 0.83 | 0.17 | 0.27 | 0.20 | 0.21 | -0.07 | 5.86 | 6.07 | 5.28 | 0.45 | 0.46 | 0.60 | 1.757 | 1.633 | 129.06 | 31.5 |
| 7.9 | 0.58 | -0.09 | -0.04 | 0.14 | 0.19 | -0.11 | 5.77 | 5.78 | 5.02 | 0.43 | 0.47 | 0.44 | 1.685 | 1.639 | 131.21 | 31.9 |
| 8.0 | 0.35 | -0.31 | -0.24 | 0.13 | 0.23 | -0.02 | 5.65 | 5.65 | 4.73 | 0.43 | 0.59 | 0.45 | 1.625 | 1.645 | 133.37 | 32.3 |
| 8.1 | 0.13 | -0.64 | -0.37 | 0.10 | 0.10 | -0.06 | 5.56 | 5.31 | 4.33 | 0.47 | 0.76 | 0.52 | 1.546 | 1.639 | 134.53 | 32.6 |
| 8.2 | -0.17 | -0.67 | -0.26 | 0.02 | -0.08 | -0.10 | 5.35 | 4.86 | 3.99 | 0.51 | 0.74 | 0.53 | 1.481 | 1.599 | 132.87 | 31.8 |
| 8.3 | -0.29 | -0.53 | -0.08 | -0.07 | -0.16 | -0.16 | 5.10 | 4.67 | 3.86 | 0.50 | 0.71 | 0.53 | 1.458 | 1.557 | 130.97 | 30.7 |
| 8.4 | -0.43 | -0.53 | -0.08 | -0.17 | -0.25 | -0.18 | 4.92 | 4.61 | 3.90 | 0.45 | 0.67 | 0.53 | 1.439 | 1.555 | 132.39 | 30.8 |
| 8.5 | -0.55 | -0.64 | -0.19 | -0.17 | -0.32 | -0.26 | 4.64 | 4.56 | 3.76 | 0.36 | 0.60 | 0.57 | 1.393 | 1.550 | 133.52 | 31.0 |
| 8.6 | -0.52 | -0.80 | -0.20 | -0.16 | -0.33 | -0.34 | 4.38 | 4.30 | 3.60 | 0.34 | 0.52 | 0.49 | 1.345 | 1.522 | 132.67 | 30.7 |
| 8.7 | -0.47 | -0.68 | -0.18 | -0.15 | -0.33 | -0.37 | 4.24 | 4.11 | 3.41 | 0.36 | 0.52 | 0.48 | 1.322 | 1.481 | 130.60 | 29.8 |
| 8.8 | -0.43 | -0.71 | 0.04 | -0.21 | -0.41 | -0.47 | 4.14 | 4.13 | 3.28 | 0.38 | 0.51 | 0.44 | 1.322 | 1.455 | 129.75 | 29.0 |
| 8.9 | -0.40 | -0.85 | 0.16 | -0.30 | -0.48 | -0.54 | 4.16 | 4.01 | 3.53 | 0.38 | 0.45 | 0.30 | 1.333 | 1.463 | 131.98 | 29.4 |
| 9.0 | -0.59 | -0.95 | -0.13 | -0.42 | -0.53 | -0.49 | 4.19 | 3.83 | 3.63 | 0.28 | 0.33 | 0.16 | 1.297 | 1.497 | 136.54 | 30.8 |
| 9.1 | -0.79 | -0.98 | -0.29 | -0.41 | -0.49 | -0.43 | 4.01 | 3.63 | 3.45 | 0.12 | 0.22 | 0.11 | 1.239 | 1.491 | 137.51 | 31.4 |
| 9.2 | -0.87 | -1.00 | -0.32 | -0.33 | -0.46 | -0.42 | 3.78 | 3.46 | 3.35 | 0.06 | 0.18 | 0.06 | 1.199 | 1.471 | 137.20 | 31.5 |
| 9.3 | -0.84 | -0.96 | -0.39 | -0.32 | -0.42 | -0.31 | 3.58 | 3.28 | 3.31 | 0.05 | 0.12 | -0.07 | 1.170 | 1.450 | 136.63 | 31.4 |
| 9.4 | -0.85 | -0.93 | -0.57 | -0.31 | -0.37 | -0.14 | 3.54 | 3.19 | 3.27 | 0.00 | 0.09 | 0.00 | 1.149 | 1.450 | 138.14 | 31.7 |
| 9.5 | -1.02 | -0.96 | -0.77 | -0.27 | -0.32 | -0.14 | 3.41 | 3.07 | 2.99 | -0.04 | 0.07 | 0.11 | 1.088 | 1.450 | 139.60 | 32.6 |
| 9.6 | -1.09 | -0.93 | -0.69 | -0.25 | -0.30 | -0.18 | 3.11 | 2.89 | 2.73 | -0.06 | 0.09 | 0.13 | 1.035 | 1.405 | 136.73 | 32.2 |
| 9.7 | -0.97 | -0.85 | -0.72 | -0.21 | -0.31 | -0.18 | 2.83 | 2.78 | 2.61 | -0.10 | 0.05 | 0.13 | 1.005 | 1.363 | 133.99 | 31.6 |
| 9.8 | -0.78 | -0.80 | -0.66 | -0.17 | -0.23 | -0.18 | 2.75 | 2.74 | 2.36 | -0.13 | 0.01 | 0.14 | 0.993 | 1.317 | 130.79 | 30.4 |
| 9.9 | -0.76 | -0.85 | -0.49 | -0.07 | -0.16 | -0.21 | 2.78 | 2.67 | 2.30 | -0.15 | 0.07 | 0.12 | 0.995 | 1.299 | 130.36 | 29.7 |
| 10.0 | -0.82 | -0.84 | -0.53 | 0.01 | -0.20 | -0.17 | 2.71 | 2.52 | 2.31 | -0.05 | 0.11 | 0.09 | 0.971 | 1.293 | 131.06 | 30.0 |
| 10.1 | -0.86 | -0.76 | -0.58 | -0.04 | -0.19 | -0.11 | 2.58 | 2.41 | 2.17 | 0.03 | 0.09 | 0.11 | 0.939 | 1.272 | 130.16 | 30.0 |
| 10.2 | -0.86 | -0.74 | -0.58 | -0.09 | -0.18 | -0.11 | 2.42 | 2.37 | 1.97 | 0.02 | 0.11 | 0.20 | 0.907 | 1.243 | 128.52 | 29.9 |
| 10.3 | -0.80 | -0.70 | -0.44 | -0.10 | -0.18 | -0.17 | 2.27 | 2.26 | 1.79 | 0.01 | 0.12 | 0.23 | 0.882 | 1.194 | 124.69 | 28.7 |
| 10.4 | -0.74 | -0.63 | -0.28 | -0.13 | -0.18 | -0.23 | 2.17 | 2.21 | 1.73 | 0.00 | 0.13 | 0.23 | 0.884 | 1.154 | 121.63 | 27.2 |
| 10.5 | -0.65 | -0.60 | -0.19 | -0.14 | -0.19 | -0.26 | 2.07 | 2.20 | 1.75 | -0.04 | 0.15 | 0.20 | 0.890 | 1.128 | 120.02 | 26.2 |
| 10.6 | -0.60 | -0.64 | -0.19 | -0.12 | -0.23 | -0.28 | 2.02 | 2.18 | 1.74 | -0.07 | 0.16 | 0.19 | 0.884 | 1.122 | 120.54 | 26.2 |
| 10.7 | -0.53 | -0.69 | -0.14 | -0.07 | -0.26 | -0.33 | 1.96 | 2.08 | 1.64 | -0.09 | 0.12 | 0.15 | 0.865 | 1.095 | 118.73 | 25.7 |
| 10.8 | -0.50 | -0.68 | -0.06 | -0.05 | -0.23 | -0.33 | 1.97 | 1.96 | 1.65 | -0.06 | 0.10 | 0.09 | 0.863 | 1.076 | 117.81 | 25.4 |
| 10.9 | -0.52 | -0.63 | -0.06 | -0.07 | -0.24 | -0.30 | 1.90 | 1.83 | 1.62 | -0.08 | 0.11 | 0.05 | 0.844 | 1.056 | 116.68 | 25.3 |
| 11.0 | -0.51 | -0.53 | -0.02 | -0.01 | -0.26 | -0.27 | 1.83 | 1.78 | 1.56 | -0.11 | 0.08 | 0.04 | 0.838 | 1.029 | 114.71 | 24.6 |
| 11.1 | -0.50 | -0.53 | 0.04 | 0.02 | -0.25 | -0.26 | 1.70 | 1.77 | 1.52 | -0.07 | 0.06 | 0.04 | 0.827 | 1.008 | 113.38 | 24.2 |
| 11.2 | -0.40 | -0.55 | 0.09 | 0.03 | -0.25 | -0.27 | 1.61 | 1.69 | 1.51 | -0.04 | 0.04 | 0.03 | 0.819 | 0.980 | 111.25 | 23.6 |
| 11.3 | -0.33 | -0.55 | 0.11 | 0.02 | -0.22 | -0.26 | 1.58 | 1.58 | 1.52 | -0.01 | 0.02 | -0.01 | 0.815 | 0.958 | 109.68 | 23.2 |
| 11.4 | -0.30 | -0.47 | 0.09 | 0.02 | -0.21 | -0.23 | 1.54 | 1.44 | 1.49 | -0.02 | 0.04 | -0.01 | 0.800 | 0.932 | 107.73 | 22.7 |
| 11.5 | -0.24 | -0.37 | 0.14 | 0.02 | -0.22 | -0.23 | 1.47 | 1.38 | 1.43 | 0.00 | 0.03 | -0.02 | 0.800 | 0.891 | 103.87 | 21.4 |
| 11.6 | -0.17 | -0.27 | 0.17 | 0.02 | -0.20 | -0.20 | 1.47 | 1.33 | 1.43 | -0.01 | 0.02 | -0.05 | 0.813 | 0.867 | 101.92 | 20.2 |
| 11.7 | -0.15 | -0.15 | 0.17 | 0.05 | -0.22 | -0.17 | 1.43 | 1.34 | 1.39 | 0.01 | 0.02 | -0.05 | 0.819 | 0.846 | 100.27 | 19.1 |
| 11.8 | -0.08 | -0.13 | 0.21 | 0.04 | -0.19 | -0.14 | 1.42 | 1.39 | 1.33 | 0.07 | -0.01 | -0.03 | 0.830 | 0.832 | 99.46 | 18.2 |
| 11.9 | -0.10 | -0.15 | 0.26 | 0.00 | -0.16 | -0.12 | 1.41 | 1.38 | 1.31 | 0.08 | 0.01 | 0.00 | 0.827 | 0.825 | 99.55 | 18.0 |
| 12.0 | -0.07 | -0.14 | 0.29 | -0.02 | -0.17 | -0.14 | 1.31 | 1.33 | 1.30 | 0.06 | 0.03 | 0.02 | 0.818 | 0.803 | 97.63 | 17.6 |
| 12.1 | 0.02 | -0.12 | 0.33 | -0.02 | -0.17 | -0.15 | 1.27 | 1.28 | 1.27 | 0.06 | 0.02 | 0.03 | 0.820 | 0.775 | 95.06 | 16.7 |
| 12.2 | 0.09 | -0.09 | 0.38 | -0.04 | -0.16 | -0.17 | 1.26 | 1.22 | 1.28 | 0.07 | 0.02 | 0.01 | 0.834 | 0.753 | 93.12 | 15.7 |
| 12.3 | 0.12 | -0.05 | 0.36 | -0.05 | -0.16 | -0.16 | 1.27 | 1.16 | 1.30 | 0.06 | 0.04 | 0.01 | 0.836 | 0.744 | 92.79 | 15.3 |
| 12.4 | 0.18 | 0.03 | 0.37 | -0.05 | -0.19 | -0.17 | 1.24 | 1.10 | 1.23 | 0.05 | 0.04 | 0.01 | 0.836 | 0.712 | 89.48 | 14.3 |
| 12.5 | 0.26 | 0.11 | 0.45 | -0.05 | -0.20 | -0.16 | 1.28 | 1.09 | 1.22 | 0.05 | 0.02 | -0.01 | 0.865 | 0.690 | 87.48 | 13.1 |
| 13.0 | 0.29 | 0.30 | 0.60 | -0.11 | -0.19 | -0.18 | 1.32 | 1.10 | 1.23 | 0.06 | -0.05 | -0.03 | 0.916 | 0.665 | 87.56 | 11.5 |
| 13.5 | 0.28 | 0.46 | 0.57 | -0.09 | -0.17 | -0.14 | 1.10 | 1.10 | 1.25 | 0.00 | -0.06 | -0.09 | 0.913 | 0.630 | 86.19 | 10.6 |
| 14.0 | 0.45 | 0.53 | 0.59 | -0.10 | -0.07 | -0.05 | 1.06 | 1.15 | 1.21 | -0.04 | -0.08 | -0.08 | 0.944 | 0.605 | 85.79 | 9.1 |
| 14.5 | 0.51 | 0.61 | 0.64 | -0.11 | -0.09 | -0.07 | 1.06 | 1.16 | 1.16 | -0.03 | -0.03 | 0.01 | 0.964 | 0.584 | 85.78 | 8.4 |
| 15.0 | 0.65 | 0.59 | 0.66 | -0.06 | -0.07 | -0.05 | 1.10 | 1.21 | 1.12 | -0.09 | -0.06 | -0.02 | 0.984 | 0.582 | 88.42 | 8.0 |
| 15.5 | 0.60 | 0.54 | 0.68 | -0.02 | -0.02 | -0.05 | 1.09 | 1.14 | 1.07 | -0.08 | -0.01 | 0.01 | 0.964 | 0.570 | 89.57 | 7.8 |
| 16.0 | 0.69 | 0.58 | 0.76 | -0.01 | -0.06 | -0.05 | 1.08 | 1.10 | 1.03 | -0.11 | -0.02 | -0.02 | 0.985 | 0.543 | 88.10 | 7.0 |
| 16.5 | 0.71 | 0.64 | 0.81 | 0.06 | -0.04 | -0.04 | 1.11 | 1.10 | 1.10 | -0.08 | -0.06 | -0.03 | 1.009 | 0.546 | 91.34 | 7.0 |
| 17.0 | 0.71 | 0.58 | 0.82 | 0.06 | -0.03 | -0.08 | 1.11 | 1.11 | 1.10 | -0.01 | 0.03 | 0.02 | 1.004 | 0.552 | 95.07 | 7.2 |
| 17.5 | 0.74 | 0.59 | 0.90 | 0.04 | -0.06 | -0.09 | 1.12 | 1.03 | 1.08 | 0.02 | 0.02 | -0.02 | 1.012 | 0.531 | 94.15 | 6.7 |
| 18.0 | 0.73 | 0.66 | 0.84 | 0.01 | -0.06 | -0.07 | 1.15 | 1.04 | 1.15 | 0.03 | 0.01 | -0.03 | 1.020 | 0.545 | 99.39 | 6.9 |
| 18.5 | 0.73 | 0.72 | 0.84 | -0.02 | -0.08 | -0.04 | 1.11 | 0.99 | 1.12 | 0.02 | 0.00 | -0.04 | 1.020 | 0.527 | 98.80 | 6.4 |
| 19.0 | 0.71 | 0.74 | 0.87 | -0.03 | -0.07 | -0.04 | 1.17 | 1.01 | 1.11 | 0.00 | -0.03 | -0.07 | 1.028 | 0.534 | 102.86 | 6.6 |
| 19.5 | 0.65 | 0.79 | 0.88 | -0.04 | -0.10 | -0.04 | 1.13 | 1.05 | 1.21 | 0.00 | -0.03 | -0.05 | 1.036 | 0.546 | 107.81 | 6.9 |
| 20.0 | 0.69 | 0.83 | 0.83 | -0.01 | -0.07 | -0.01 | 1.07 | 1.09 | 1.19 | -0.06 | -0.07 | -0.05 | 1.036 | 0.540 | 109.40 | 6.6 |
| 20.5 | 0.75 | 0.82 | 0.83 | 0.02 | -0.07 | -0.02 | 1.08 | 1.22 | 1.20 | -0.03 | -0.06 | 0.00 | 1.053 | 0.553 | 114.80 | 6.8 |
| 21.0 | 0.85 | 0.75 | 0.98 | 0.03 | -0.10 | -0.09 | 1.23 | 1.30 | 1.39 | 0.00 | -0.07 | -0.03 | 1.100 | 0.593 | 126.19 | 7.7 |
| 21.5 | 0.79 | 0.73 | 0.88 | -0.01 | -0.11 | -0.07 | 1.35 | 1.38 | 1.67 | 0.02 | -0.15 | -0.11 | 1.111 | 0.660 | 143.79 | 9.2 |
| 22.0 | 0.57 | 0.43 | 0.34 | -0.04 | 0.04 | 0.09 | 1.63 | 1.52 | 1.91 | -0.01 | -0.17 | -0.18 | 1.046 | 0.806 | 179.69 | 13.4 |
| 22.5 | 0.33 | 0.35 | 0.17 | -0.04 | 0.00 | 0.11 | 1.39 | 1.27 | 1.31 | -0.03 | -0.06 | 0.02 | 0.905 | 0.732 | 166.91 | 13.2 |
| 23.0 | 0.08 | 0.23 | 0.22 | 0.12 | 0.08 | 0.05 | 1.37 | 1.28 | 1.34 | -0.05 | -0.11 | 0.09 | 0.872 | 0.764 | 178.04 | 14.7 |
| 23.5 | 0.11 | 0.28 | 0.08 | 0.04 | 0.09 | -0.06 | 1.12 | 1.26 | 1.13 | 0.02 | -0.02 | 0.05 | 0.817 | 0.715 | 170.34 | 14.5 |
| 24.0 | 0.05 | -0.18 | -0.02 | 0.03 | 0.05 | -0.13 | 1.25 | 1.38 | 1.29 | -0.02 | -0.03 | -0.04 | 0.794 | 0.824 | 200.39 | 18.6 |

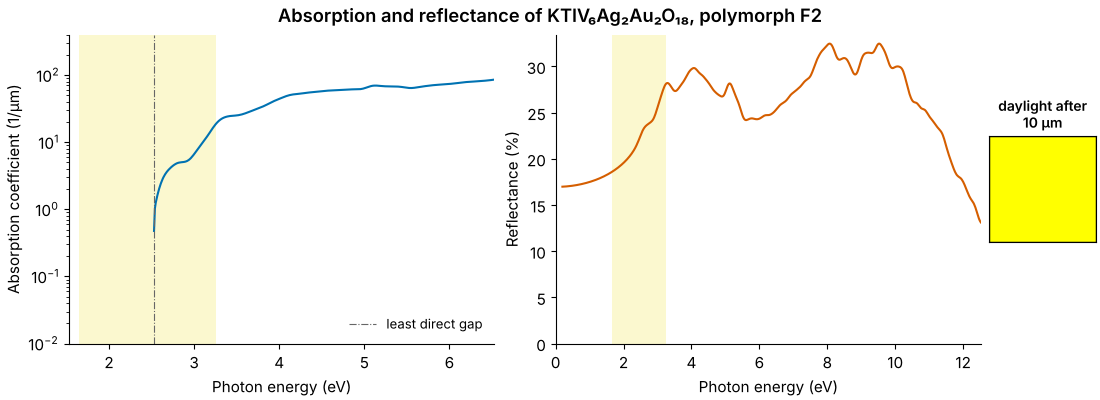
The absorption coefficient of the mean permittivity (left), and the reflectance face on as a mean over polarisations, smoothed by 0.05 eV (middle), moved up by 0.85 eV to HSE06's gap. Yellow marks the visible range. The square is the colour of daylight after 10 µm of the crystal, with no loss to reflection.

Daylight that has passed 10 µm of the crystal has the CIELAB coordinates L* 98, a* -24, b* 116, which is yellow. With no shift it has L* 0, a* 0, b* 0, which is black. Daylight and the eye are the CIE's standards, D65 and the observer of 1931.

These are the most prominent peaks of the mean ε₂ between bands below 13 eV, after smoothing by 0.1 eV. The shares are those of the transitions within 0.25 eV of each, by the shells on which they start and end.

| Energy (eV) | ε₂ | Largest shares |
| --- | --- | --- |
| 4.18 | 6.72 | O p → V d 28%, Ag d → V d 26% and Au d → V d 14% |
| 7.64 | 5.81 | O p → V d 35%, O p → O p 12% and Ag d → V d 9% |

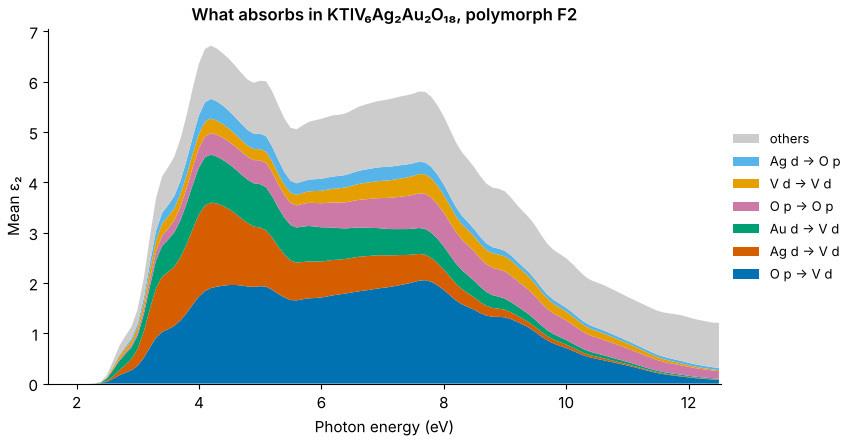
The mean ε₂, moved up by 0.85 eV to HSE06's gap, smoothed by 0.1 eV and split by the shells on which its transitions start and end. The shares are those at the coarser mesh's points, by the states' weights in the atoms' spheres.

#### Energy loss and films

A fast electron loses energy in proportion to −Im(1/ε), which peaks at a plasmon, where ε₁ passes through zero. A peak at which ε₁ stays far from zero comes from transitions between bands, and the main plasmon can lie above the range shown. Local fields, which are left out, move such peaks, and transitions above 30 eV count here only by their static part. The curve is highest near the end of its range, and isn't reliable there, since local fields can damp such a rise strongly and the calculated bands are running out.

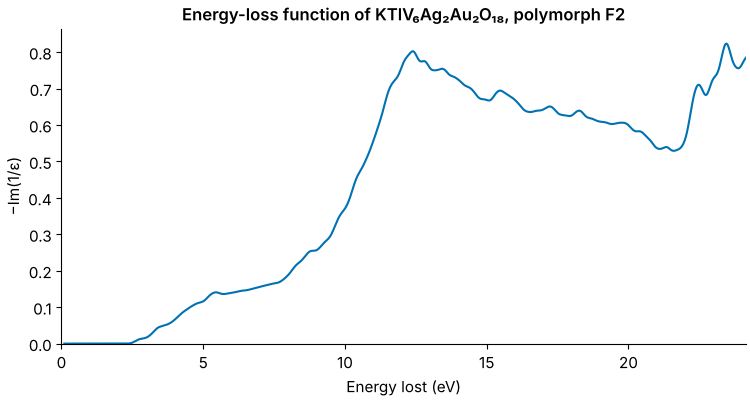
The loss function of the mean permittivity, as fast electrons would see it at small angles, moved up by 0.85 eV to HSE06's gap, smoothed by 0.1 eV.

| Peak (eV) | −Im(1/ε) | ε₁ there | ε₂ there |
| --- | --- | --- | --- |
| 12.40 | 0.80 | 0.19 | 1.19 |

A free-standing film of thickness d passes the share |(1 − r²) e^(iδ) / (1 − r² e^(2iδ))|² of the light, with r = (√ε − 1)/(√ε + 1) and δ = 2π √ε d/λ. The table gives it in %, for the mean permittivity.

| Wavelength (nm) | 50 nm | 200 nm | 1000 nm |
| --- | --- | --- | --- |
| 193 | 1.2 | 0.0 | 0.0 |
| 248 | 2.9 | 0.0 | 0.0 |
| 355 | 18.2 | 0.4 | 0.0 |
| 405 | 37.2 | 10.8 | 0.0 |
| 486 | 39.3 | 36.9 | 15.8 |
| 589 | 45.2 | 65.9 | 86.9 |
| 656 | 48.9 | 46.8 | 73.3 |
| 1064 | 68.5 | 94.3 | 52.1 |
| 1550 | 81.6 | 53.7 | 86.2 |
| 2500 | 91.9 | 53.4 | 95.3 |

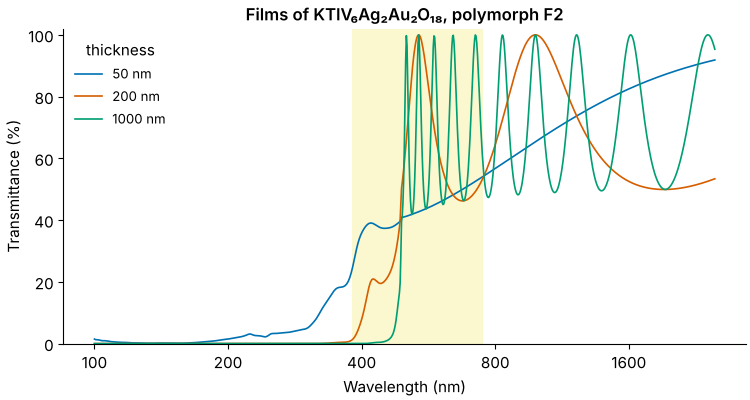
The transmittance of free-standing films of fine grains, with their interference fringes, moved up by 0.85 eV to HSE06's gap. Yellow marks the visible range.

#### Refractive index

Under the gap the principal indices are the roots of the tensor's eigenvalues, and the birefringence is the greatest less the least. The lattice's part, which lowers the index in the infrared, is left out.

| Wavelength (nm) | Least | Middle | Greatest | Mean | Birefringence |
| --- | --- | --- | --- | --- | --- |
| 589 | 2.494 | 2.619 | 2.733 | 2.615 | 0.239 |
| 656 | 2.446 | 2.563 | 2.674 | 2.561 | 0.228 |
| 1064 | 2.350 | 2.454 | 2.555 | 2.453 | 0.205 |
| 1550 | 2.324 | 2.426 | 2.523 | 2.424 | 0.199 |
| 2500 | 2.311 | 2.411 | 2.507 | 2.410 | 0.196 |
| 5000 | 2.305 | 2.405 | 2.500 | 2.403 | 0.195 |

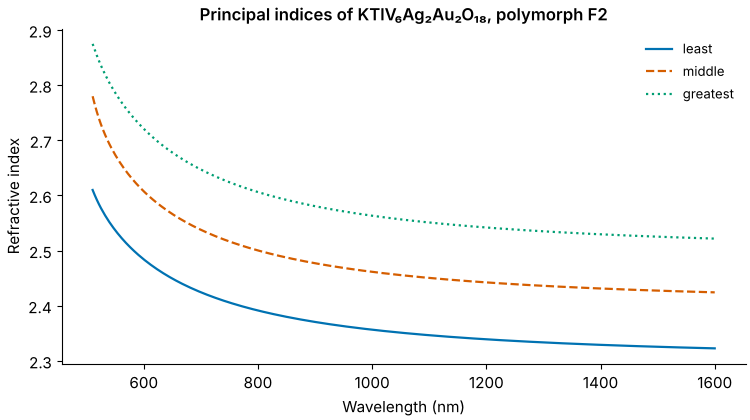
The three principal refractive indices where the crystal doesn't absorb by direct transitions, moved up by 0.85 eV to HSE06's gap. The lattice's part is left out.

Up to 1.90 eV the mean permittivity fits Sellmeier's form n² = 3.2418 + 2.5296 λ²/(λ² − 0.10273), with λ in µm, and misses by 4.5e-04 as a root mean square. From it come the group index, n − λ dn/dλ, and the dispersion of the group velocity, λ³/(2πc²) d²n/dλ². The lattice's part, which turns the dispersion negative in the infrared, is left out.

| Wavelength (nm) | Index | Group index | Dispersion (fs²/mm) |
| --- | --- | --- | --- |
| 656 | 2.562 | 2.969 | 1935 |
| 1064 | 2.454 | 2.567 | 715 |
| 1550 | 2.426 | 2.474 | 422 |
| 2500 | 2.411 | 2.429 | 241 |

#### Excitons

The gap is indirect, so this is the exciton between the two band edges, and not the one that light makes directly. The band structure's run gave the edges' curvatures along x, y and z, as inverse masses in units of the free electron's: 0.199, 0.220, 0.084 for holes and 0.147, 0.110, 0.320 for electrons. Their means are 0.168 and 0.192, so the reduced mass is μ = 1/(0.168 + 0.192) = 2.778. With the electronic permittivity ε = 5.77, the hydrogen model binds an exciton by 13.606 eV × μ/ε² = 1135 meV, at a radius of 0.529 Å × ε/μ = 1.1 Å. That radius is under 8 Å, the least at which the model is trusted here, so the number only says that the exciton is tightly bound.

#### As a solar absorber

A film of thickness d with a mirror behind it absorbs the share 1 − exp(−2αd) of each energy in the standard spectrum AM1.5G (ASTM G173, 1000 W/m²), which gives its short-circuit current J. Its dark current is taken as the emission of a perfect absorber with its gap of 2.4944 eV, without spin–orbit coupling, at 300 K: J₀ = 2πq (kT)³ (x² + 2x + 2) exp(−x)/(h³c²) = 3.24e-36 mA/cm², with q the electron's charge and x the gap over kT. So a weak edge lowers the current, and isn't allowed to raise the open-circuit voltage, V = kT ln(J/J₀ + 1)/q. The efficiency is the greatest power on the diode's curve, J × V × the fill factor, over the sunlight's. All the sunlight above the gap would give 6.3 mA/cm² and 12.7%, which is Shockley and Queisser's limit. Defects, reflection and transport are left out.

| Thickness (nm) | J (mA/cm²) | Share of the light above the gap (%) | V (V) | Fill factor | Efficiency (%) |
| --- | --- | --- | --- | --- | --- |
| 50 | 2.67 | 43 | 2.138 | 0.935 | 5.3 |
| 100 | 3.75 | 60 | 2.147 | 0.935 | 7.5 |
| 200 | 4.77 | 76 | 2.153 | 0.936 | 9.6 |
| 500 | 5.59 | 89 | 2.157 | 0.936 | 11.3 |
| 1000 | 5.79 | 92 | 2.158 | 0.936 | 11.7 |
| 2000 | 5.85 | 93 | 2.158 | 0.936 | 11.8 |
| 5000 | 5.86 | 93 | 2.158 | 0.936 | 11.8 |

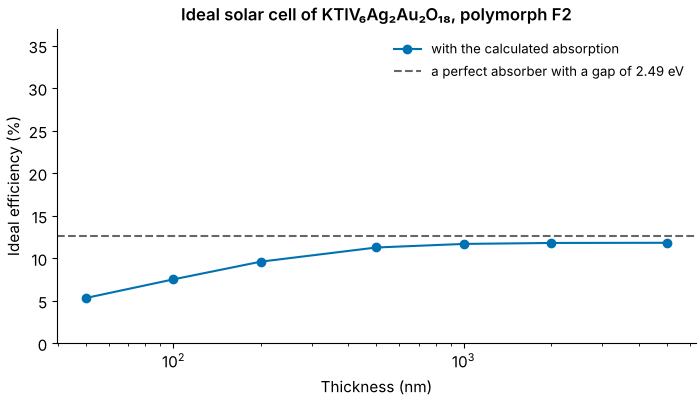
An ideal solar cell's efficiency against the film's thickness, with two passes of the light and a perfect absorber's dark current.

#### Error bars

Each value was found again from the coarser mesh's spectrum, and with the gap raised by its own error bar. Its error bar is the root of the sum of the two changes' squares. That covers the sampling of the Brillouin zone alone. The last column has each value with r²SCAN+rVV10's own gap, and so shows how much it hangs on the functional. Neither covers excitons, local fields or the lattice's motion.

|  | Finer mesh | Coarser mesh | Gap raised by its error bar | ± | With no shift |
| --- | --- | --- | --- | --- | --- |
| Mean electronic permittivity after the shift | 5.771 | 5.792 | 5.736 | 0.041 | 6.620 |
| Least principal permittivity | 5.303 | 5.322 | 5.272 | 0.036 | 6.050 |
| Greatest principal permittivity | 6.237 | 6.264 | 6.197 | 0.048 | 7.198 |
| Mean index at 589 nm | 2.6154 | 2.6223 | 2.5996 | 0.0172 | – |
| Birefringence at 589 nm without local fields | 0.2391 | 0.2507 | 0.2361 | 0.0120 | – |
| Energy at which absorption first reaches 1 per µm (eV) | 2.538 | 2.542 | 2.579 | 0.041 | 1.718 |
| Absorption 0.5 eV above the least direct gap (1/µm) | 7.46 | 8.11 | 7.58 | 0.65 | 5.28 |
| Absorption 1 eV above the least direct gap (1/µm) | 25.40 | 26.11 | 25.73 | 0.79 | 18.99 |
| Ideal solar efficiency of a 500 nm film (%) | 11.27 | 11.24 | 10.53 | 0.75 | 26.70 |
| Ideal solar efficiency of a 2 µm film (%) | 11.81 | 11.80 | 11.02 | 0.79 | 28.36 |
| Solar limit of a perfect absorber with the same gap (%) | 12.67 | 12.67 | 11.84 | 0.83 | 29.97 |
| Reflectance at 589 nm (%) | 19.95 | 20.04 | 19.73 | 0.23 | 25.64 |

The error bar of HSE06's gaps is the 0.0430 eV between its two meshes, and covers the mesh alone.

#### Limits

The shift rests on HSE06. Another hybrid can give another gap, which the error bars don't cover.

The exciton's radius is too small for the hydrogen model, so its binding is only a rough size.

Local fields differ between the axes, so they can change the birefringence by far more than its error bar here. A self-consistent response to a field includes them, and this spectrum doesn't.

Gaussians at a few k-points give the absorption just above the edge as separate bumps, and what they spill under the least direct gap is cut from ε₂ but kept in ε₁. So the onset and any thin film's efficiency are rough.



Further known sources of error: the limited number of empty bands.

## Carrier masses of KTlV6Ag2Au2O18 (F2)

The bands are VASP's, in r²SCAN, with a Hubbard U where the polymorph has one.

The values are those of one ordering, F2-1, which stands for 94% of the polymorph at 300 K. The other orderings are left out, and so is the scattering by disorder.

### The bands

The cell, in Å, is the one relaxed in r²SCAN+rVV10, with 60 atoms. Tensors below are in its Cartesian frame, directions in square brackets are the nearest short multiples of its vectors, within 8°, and k-points are fractions of its reciprocal vectors.

```
    8.6013     0.0207     0.0496
   -0.3577     9.8256     0.0092
   -2.6553    -3.8913     9.5539
```

The density was found in r²SCAN without spin–orbit coupling, in VASP, with plane waves to 500 eV on a 3×3×3 mesh. rVV10, which serves the forces, is left out.

VASP printed these iterations, with the energy, its change and the residuals:

```
       N       E                     dE             d eps       ncg     rms          rms(c)
DAV:   1    -0.928561078339E+03   -0.92856E+03   -0.14179E+01 16930   0.261E+01    0.106E+01
DAV:   2    -0.929185275951E+03   -0.62420E+00   -0.67460E+00 17470   0.331E+01    0.137E+01
DAV:   3    -0.927443271851E+03    0.17420E+01   -0.28697E+00 16900   0.241E+01    0.492E+00
DAV:   4    -0.927583060327E+03   -0.13979E+00   -0.73347E-01 17590   0.792E+00    0.366E+00
DAV:   5    -0.927471338029E+03    0.11172E+00   -0.28466E-01 18050   0.629E+00    0.753E-01
DAV:   6    -0.927471207616E+03    0.13041E-03   -0.58280E-02 17780   0.190E+00    0.412E-01
DAV:   7    -0.927471717391E+03   -0.50978E-03   -0.17738E-02 17230   0.106E+00    0.295E-01
DAV:   8    -0.927471549055E+03    0.16834E-03   -0.55075E-03 16550   0.659E-01    0.171E-01
DAV:   9    -0.927471630069E+03   -0.81013E-04   -0.12754E-03 12870   0.275E-01    0.844E-02
DAV:  10    -0.927471657793E+03   -0.27725E-04   -0.23296E-04  7530   0.186E-01    0.475E-02
DAV:  11    -0.927471643948E+03    0.13845E-04   -0.11457E-04  7280   0.150E-01    0.160E-02
DAV:  12    -0.927471651838E+03   -0.78896E-05   -0.78330E-05  7280   0.794E-02
   1 F= -.92747165E+03 E0= -.92747165E+03  d E =-.485400E-92
```

Transport needs the bands' slopes within a few kT of each edge, which a uniform mesh smooths over where a valley is narrow. So the levels were found on a 6×6×4 mesh. No band bends sharply enough near an edge to need a finer spacing there. The mesh has 76 distinct k-points. 18 valence and 26 conduction bands come within 1.2 eV of the edges, and BoltzTraP2 fitted each by a Fourier series that reaches 101 Å in real space. The density, the levels and the fit took 11052 s on 60 CPUs (Intel Xeon).

These are the levels in eV that VASP returned at those k-points, beginning with the nearest to either edge. V1 is the highest valence level and C1 the lowest conduction level.

| k | V3 | V2 | V1 | C1 | C2 | C3 |
| --- | --- | --- | --- | --- | --- | --- |
| (0, 0.5, 0) | 2.9883 | 3.0756 | 3.3991 | 5.0867 | 5.1553 | 5.3054 |
| (0, 0, 0) | 2.9854 | 3.0495 | 3.4468 | 5.1327 | 5.2319 | 5.3178 |
| (0, 0.167, −0.25) | 3.0074 | 3.0523 | 3.4423 | 5.1652 | 5.2260 | 5.2917 |
| (0, 0, 0.25) | 2.9914 | 3.0706 | 3.4405 | 5.1529 | 5.2248 | 5.2984 |
| (0.167, 0, 0) | 2.9765 | 3.0461 | 3.4388 | 5.1402 | 5.2237 | 5.3080 |
| (0.167, 0.5, −0.25) | 2.9810 | 3.0564 | 3.3953 | 5.0971 | 5.1878 | 5.3229 |
| (0.167, −0.167, 0.25) | 3.0018 | 3.0513 | 3.4364 | 5.1936 | 5.2331 | 5.2635 |
| (0.167, 0, 0.25) | 2.9946 | 3.0687 | 3.4361 | 5.1842 | 5.2185 | 5.2615 |
| (0, 0.333, 0) | 2.9821 | 3.0661 | 3.4106 | 5.0988 | 5.1724 | 5.3112 |
| (0, 0, 0.5) | 2.9978 | 3.1062 | 3.4349 | 5.1817 | 5.2167 | 5.2794 |
| (0, 0.167, 0) | 2.9796 | 3.0518 | 3.4345 | 5.1221 | 5.2099 | 5.3158 |
| (0.167, 0.333, 0) | 2.9891 | 3.0555 | 3.4003 | 5.1023 | 5.1680 | 5.3099 |
| (0, 0.167, 0.5) | 3.0026 | 3.0981 | 3.4312 | 5.1763 | 5.2209 | 5.2800 |
| (0.167, −0.333, −0.25) | 2.9877 | 3.0572 | 3.3912 | 5.1034 | 5.1916 | 5.3164 |
| (0.167, −0.167, 0) | 2.9816 | 3.0439 | 3.4286 | 5.1425 | 5.2299 | 5.2965 |
| (0.167, 0.5, 0) | 2.9787 | 3.0664 | 3.3910 | 5.1058 | 5.1634 | 5.3132 |
| (0, 0.333, −0.25) | 2.9858 | 3.0565 | 3.4273 | 5.1443 | 5.2127 | 5.2936 |
| (0.333, 0, 0) | 2.9722 | 3.0325 | 3.4244 | 5.1547 | 5.2173 | 5.2727 |
| (0, 0.333, 0.5) | 3.0036 | 3.0842 | 3.4243 | 5.1665 | 5.2315 | 5.2771 |
| (0.167, 0.167, −0.25) | 2.9927 | 3.0582 | 3.4243 | 5.1409 | 5.2120 | 5.3117 |
| (0.167, 0, −0.25) | 2.9869 | 3.0632 | 3.4242 | 5.1437 | 5.2238 | 5.3071 |
| (0.167, 0.167, 0) | 2.9708 | 3.0483 | 3.4238 | 5.1203 | 5.1952 | 5.3093 |
| (0, 0.167, 0.25) | 2.9928 | 3.0748 | 3.4218 | 5.1293 | 5.2000 | 5.2987 |
| (0, 0.333, 0.25) | 2.9975 | 3.0762 | 3.4068 | 5.1123 | 5.1832 | 5.2990 |
| (0.167, 0, 0.5) | 2.9977 | 3.1034 | 3.4211 | 5.1785 | 5.2225 | 5.2956 |
| (0, 0.5, 0.5) | 2.9922 | 3.0801 | 3.4210 | 5.1620 | 5.2377 | 5.2727 |
| (0.167, 0.333, −0.25) | 2.9780 | 3.0556 | 3.4107 | 5.1133 | 5.2027 | 5.3159 |
| (0.167, −0.333, 0.25) | 2.9804 | 3.0542 | 3.4199 | 5.1853 | 5.2300 | 5.2665 |
| (0.333, 0.333, −0.25) | 2.9685 | 3.0518 | 3.3858 | 5.1144 | 5.2059 | 5.3227 |
| (0.333, 0.5, −0.25) | 2.9815 | 3.0391 | 3.3731 | 5.1145 | 5.1994 | 5.3245 |
| (0.167, 0.167, 0.5) | 2.9994 | 3.1000 | 3.4191 | 5.1937 | 5.2175 | 5.2881 |
| (0.5, 0, 0) | 2.9724 | 3.0188 | 3.4184 | 5.1645 | 5.2223 | 5.2424 |
| (0.167, 0.167, 0.25) | 3.0000 | 3.0713 | 3.4179 | 5.1634 | 5.2052 | 5.2626 |
| (0, 0.5, 0.25) | 2.9762 | 3.0730 | 3.4107 | 5.1173 | 5.1905 | 5.3115 |
| (0.333, 0, 0.25) | 2.9969 | 3.0550 | 3.4156 | 5.1953 | 5.2208 | 5.2543 |
| (0.167, −0.167, 0.5) | 2.9947 | 3.0950 | 3.4149 | 5.1556 | 5.2276 | 5.3061 |
| (0.333, −0.167, 0) | 2.9830 | 3.0264 | 3.4130 | 5.1701 | 5.2296 | 5.2646 |
| (0.333, −0.167, 0.25) | 2.9891 | 3.0503 | 3.4129 | 5.1951 | 5.2269 | 5.2548 |
| (0.167, 0.333, 0.5) | 2.9945 | 3.0902 | 3.4125 | 5.1696 | 5.2340 | 5.2957 |
| (0.167, −0.167, −0.25) | 2.9816 | 3.0607 | 3.4066 | 5.1237 | 5.2163 | 5.3055 |
| (0.333, 0.167, 0) | 2.9731 | 3.0292 | 3.4087 | 5.1380 | 5.1990 | 5.2807 |
| (0.167, −0.333, 0.5) | 2.9914 | 3.0822 | 3.4083 | 5.1424 | 5.2315 | 5.3167 |
| (0.167, 0.5, 0.5) | 2.9834 | 3.0823 | 3.4080 | 5.1469 | 5.2367 | 5.3150 |
| (0.167, −0.333, 0) | 2.9676 | 3.0588 | 3.4043 | 5.1261 | 5.1928 | 5.3031 |
| (0.333, −0.333, −0.25) | 2.9779 | 3.0355 | 3.3709 | 5.1276 | 5.2126 | 5.2996 |
| (0.167, 0.5, 0.25) | 2.9725 | 3.0723 | 3.4042 | 5.1644 | 5.2110 | 5.2772 |
| (0.5, 0.167, 0) | 2.9807 | 3.0133 | 3.4039 | 5.1702 | 5.2173 | 5.2442 |
| (0.333, 0.167, −0.25) | 2.9693 | 3.0605 | 3.3989 | 5.1305 | 5.2126 | 5.3181 |
| (0.167, 0.333, 0.25) | 2.9966 | 3.0748 | 3.4025 | 5.1534 | 5.2002 | 5.2737 |
| (0.333, 0, −0.25) | 2.9816 | 3.0546 | 3.4013 | 5.1471 | 5.2150 | 5.3122 |
| (0.333, 0.167, 0.25) | 2.9976 | 3.0508 | 3.3988 | 5.1920 | 5.2203 | 5.2553 |
| (0.5, 0, 0.25) | 2.9877 | 3.0487 | 3.3971 | 5.1626 | 5.2186 | 5.2978 |
| (0.333, 0.333, 0) | 2.9868 | 3.0268 | 3.3843 | 5.1370 | 5.1824 | 5.2914 |
| (0.333, −0.333, 0.25) | 2.9648 | 3.0503 | 3.3959 | 5.1880 | 5.2426 | 5.2552 |
| (0.333, 0.5, 0.5) | 2.9602 | 3.0878 | 3.3810 | 5.1387 | 5.2401 | 5.3170 |
| (0.333, −0.333, 0.5) | 2.9646 | 3.0898 | 3.3787 | 5.1398 | 5.2373 | 5.3116 |
| (0.5, 0.167, −0.25) | 2.9655 | 3.0530 | 3.3936 | 5.1500 | 5.2229 | 5.2937 |
| (0.5, 0.5, 0.5) | 2.9377 | 3.0897 | 3.3670 | 5.1415 | 5.2381 | 5.2979 |
| (0.333, 0, 0.5) | 2.9905 | 3.1010 | 3.3911 | 5.1689 | 5.2254 | 5.3203 |
| (0.333, −0.167, −0.25) | 2.9792 | 3.0420 | 3.3861 | 5.1431 | 5.2258 | 5.2918 |
| (0.333, 0.167, 0.5) | 2.9795 | 3.1010 | 3.3889 | 5.1741 | 5.2200 | 5.3187 |
| (0.333, −0.333, 0) | 2.9723 | 3.0311 | 3.3880 | 5.1679 | 5.2179 | 5.2726 |
| (0.5, 0.333, 0.5) | 2.9330 | 3.0946 | 3.3667 | 5.1461 | 5.2378 | 5.3069 |
| (0.5, 0.333, −0.25) | 2.9601 | 3.0470 | 3.3784 | 5.1484 | 5.2202 | 5.2884 |
| (0.333, 0.333, 0.5) | 2.9656 | 3.0943 | 3.3844 | 5.1534 | 5.2360 | 5.3189 |
| (0.333, −0.167, 0.5) | 2.9805 | 3.0976 | 3.3840 | 5.1518 | 5.2356 | 5.3160 |
| (0.333, 0.333, 0.25) | 2.9894 | 3.0514 | 3.3829 | 5.1880 | 5.2307 | 5.2578 |
| (0.333, 0.5, 0.25) | 2.9670 | 3.0549 | 3.3826 | 5.1851 | 5.2414 | 5.2693 |
| (0.5, 0.167, 0.25) | 2.9851 | 3.0384 | 3.3818 | 5.1758 | 5.2174 | 5.2864 |
| (0.333, 0.5, 0) | 2.9793 | 3.0336 | 3.3751 | 5.1523 | 5.1872 | 5.3032 |
| (0.5, 0.333, 0) | 2.9841 | 3.0064 | 3.3782 | 5.1825 | 5.2100 | 5.2531 |
| (0.5, 0.5, 0.25) | 2.9636 | 3.0398 | 3.3669 | 5.1561 | 5.2230 | 5.2948 |
| (0.5, 0.167, 0.5) | 2.9670 | 3.1012 | 3.3700 | 5.1571 | 5.2296 | 5.3221 |
| (0.5, 0, 0.5) | 2.9854 | 3.1016 | 3.3740 | 5.1647 | 5.2205 | 5.3273 |
| (0.5, 0.5, 0) | 2.9895 | 2.9990 | 3.3672 | 5.1855 | 5.2109 | 5.2735 |
| (0.5, 0.333, 0.25) | 2.9722 | 3.0336 | 3.3669 | 5.1683 | 5.2324 | 5.2765 |

BoltzTraP2 returned 3.4470 eV for the valence band's top and 5.0867 eV for the conduction band's bottom. Their difference is a gap of 1.640 eV, against 1.648 eV in the run that relaxed the cell, which had rVV10 and other settings. A semilocal gap is too narrow, and a hybrid functional widens it by mixing in exact exchange. In separate runs in our DFT code, the dielectric-dependent hybrid of r²SCAN made this state's gap 1.164 eV wider than r²SCAN did, so for transport the two sides were moved that much further apart. That matters only for carriers that heat excites across it, and leaves the masses as they are.

A series can swing between its points, so 40 further k-points beside the edges were calculated and kept out of the fit:

| k | V1 calculated | V1 fitted | C1 calculated | C1 fitted |
| --- | --- | --- | --- | --- |
| (−0.012, −0.012, 0.007) | 3.4467 | 3.4467 | 5.1326 | 5.1326 |
| (−0.009, 0.045, −0.039) | 3.4465 | 3.4465 | 5.1340 | 5.1342 |
| (0.032, −0.031, −0.024) | 3.4456 | 3.4456 | 5.1324 | 5.1322 |
| (0.059, 0.106, −0.102) | 3.4415 | 3.4416 | 5.1340 | 5.1332 |
| (−0.012, −0.012, 0.257) | 3.4406 | 3.4405 | 5.1541 | 5.1541 |
| (−0.009, 0.045, 0.211) | 3.4378 | 3.4377 | 5.1410 | 5.1405 |
| (0.032, −0.031, 0.226) | 3.4442 | 3.4442 | 5.1571 | 5.1581 |
| (0.059, 0.106, 0.148) | 3.4340 | 3.4339 | 5.1327 | 5.1331 |
| (−0.012, 0.155, −0.243) | 3.4433 | 3.4434 | 5.1657 | 5.1661 |
| (−0.009, 0.212, −0.289) | 3.4395 | 3.4394 | 5.1729 | 5.1713 |
| (0.032, 0.136, −0.274) | 3.4413 | 3.4413 | 5.1653 | 5.1651 |
| (0.059, 0.273, −0.352) | 3.4309 | 3.4308 | 5.1661 | 5.1649 |
| (−0.012, 0.321, 0.007) | 3.4118 | 3.4118 | 5.1008 | 5.1007 |
| (−0.009, 0.378, −0.039) | 3.4080 | 3.4080 | 5.0976 | 5.0976 |
| (0.032, 0.302, −0.024) | 3.4155 | 3.4155 | 5.1025 | 5.1025 |
| (0.059, 0.439, −0.102) | 3.4031 | 3.4031 | 5.0912 | 5.0911 |
| (−0.012, 0.488, 0.007) | 3.3991 | 3.3991 | 5.0869 | 5.0868 |
| (−0.009, −0.455, −0.039) | 3.3995 | 3.3995 | 5.0878 | 5.0877 |
| (0.032, 0.469, −0.024) | 3.3995 | 3.3994 | 5.0872 | 5.0872 |
| (0.059, −0.394, −0.102) | 3.3993 | 3.3993 | 5.0913 | 5.0912 |
| (0.155, −0.012, 0.007) | 3.4402 | 3.4402 | 5.1407 | 5.1410 |
| (0.158, 0.045, −0.039) | 3.4369 | 3.4369 | 5.1340 | 5.1326 |
| (0.199, −0.031, −0.024) | 3.4349 | 3.4348 | 5.1429 | 5.1422 |
| (0.226, 0.106, −0.102) | 3.4238 | 3.4238 | 5.1285 | 5.1264 |
| (0.155, 0.321, 0.007) | 3.4026 | 3.4026 | 5.1024 | 5.1024 |
| (0.158, 0.378, −0.039) | 3.3974 | 3.3975 | 5.0961 | 5.0962 |
| (0.199, 0.302, −0.024) | 3.4016 | 3.4016 | 5.1056 | 5.1053 |
| (0.226, 0.439, −0.102) | 3.3864 | 3.3865 | 5.0998 | 5.0999 |
| (0.155, 0.488, −0.243) | 3.3974 | 3.3974 | 5.0970 | 5.0969 |
| (0.158, −0.455, −0.289) | 3.3959 | 3.3959 | 5.1010 | 5.1005 |
| (0.199, 0.469, −0.274) | 3.3945 | 3.3944 | 5.1011 | 5.1008 |
| (0.226, −0.394, −0.352) | 3.3868 | 3.3868 | 5.1110 | 5.1094 |
| (0.155, −0.345, −0.243) | 3.3922 | 3.3922 | 5.1014 | 5.1014 |
| (0.158, −0.288, −0.289) | 3.3950 | 3.3953 | 5.1099 | 5.1094 |
| (0.199, −0.364, −0.274) | 3.3867 | 3.3867 | 5.1042 | 5.1037 |
| (0.226, −0.227, −0.352) | 3.3901 | 3.3906 | 5.1249 | 5.1238 |
| (0.155, −0.179, 0.257) | 3.4366 | 3.4366 | 5.1923 | 5.1924 |
| (0.158, −0.122, 0.211) | 3.4406 | 3.4407 | 5.1842 | 5.1872 |
| (0.199, −0.198, 0.226) | 3.4311 | 3.4311 | 5.1967 | 5.1955 |
| (0.226, −0.061, 0.148) | 3.4366 | 3.4367 | 5.1786 | 5.1824 |

Over all the bands, weighted by how near each level is to its edge, the root mean square miss is 1.4 meV. The series doesn't overshoot the calculated edges.

### Valleys and band edges

A valley is a minimum of a band's distance from the gap. Minima with a barrier of under 15 meV between them count as one valley, which is placed at a point of symmetry if it holds one, and its depth is that of its lowest point. These lie within 0.3 eV of their edge. Copies are those that symmetry makes, less any that are joined in that way, and more copies or bands hold more carriers at the same energy.

| Carriers | k | Depth (eV) | Copies | Bands |
| --- | --- | --- | --- | --- |
| holes | (0, 0, 0) | 0.000 | 1 | 1 |
| electrons | (0, 0.5, 0) | 0.000 | 1 | 1 |
| electrons | (0, 0.5, 0) | 0.069 | 1 | 1 |
| electrons | (0.5, 0, 0) | 0.156 | 1 | 1 |
| electrons | (0.5, 0.5, 0) | 0.204 | 1 | 1 |
| electrons | (−0.292, −0.479, 0) | 0.263 | 2 | 1 |
| electrons | (0, 0.5, 0.5) | 0.266 | 1 | 1 |

The highest valence band is 0.08 eV wide among the calculated points, and the lowest conduction band 0.11 eV.

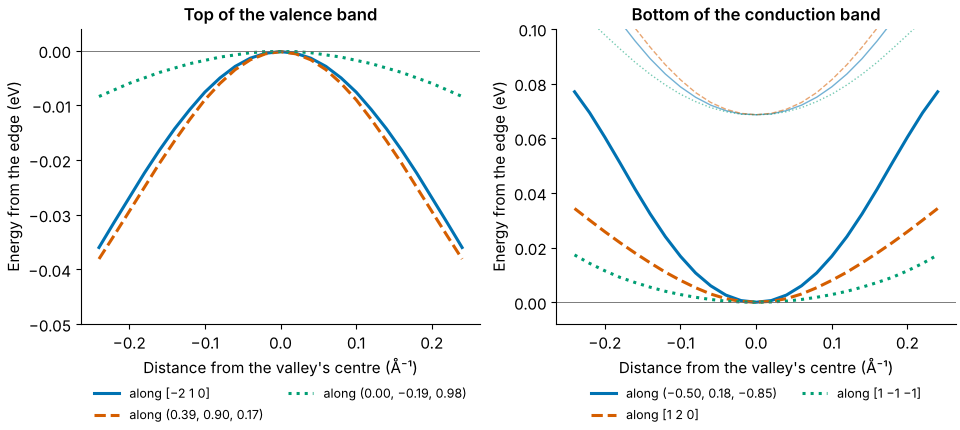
The interpolated bands of KTlV6Ag2Au2O18 (F2) near each edge, in r²SCAN, along the three principal axes of that side's conductivity. Thick lines are the band at the edge, and thin ones any of the next three that come into view. The two panels have their own scales.

The band at the holes' edge, in eV from that edge, through k = (0, 0, 0):

| Distance (Å⁻¹) | Along [−2 1 0] | Along (0.39, 0.90, 0.17) | Along (0.00, −0.19, 0.98) |
| --- | --- | --- | --- |
| −0.24 | −0.0360 | −0.0381 | −0.0084 |
| −0.22 | −0.0314 | −0.0338 | −0.0072 |
| −0.20 | −0.0269 | −0.0294 | −0.0060 |
| −0.18 | −0.0224 | −0.0250 | −0.0050 |
| −0.16 | −0.0182 | −0.0206 | −0.0040 |
| −0.14 | −0.0143 | −0.0165 | −0.0032 |
| −0.12 | −0.0108 | −0.0126 | −0.0024 |
| −0.10 | −0.0076 | −0.0090 | −0.0018 |
| −0.08 | −0.0050 | −0.0060 | −0.0012 |
| −0.06 | −0.0029 | −0.0035 | −0.0008 |
| −0.04 | −0.0014 | −0.0017 | −0.0004 |
| −0.02 | −0.0005 | −0.0006 | −0.0002 |
| 0.00 | −0.0002 | −0.0002 | −0.0002 |
| 0.02 | −0.0005 | −0.0006 | −0.0002 |
| 0.04 | −0.0014 | −0.0017 | −0.0004 |
| 0.06 | −0.0029 | −0.0035 | −0.0008 |
| 0.08 | −0.0050 | −0.0060 | −0.0012 |
| 0.10 | −0.0076 | −0.0090 | −0.0018 |
| 0.12 | −0.0108 | −0.0126 | −0.0024 |
| 0.14 | −0.0143 | −0.0165 | −0.0032 |
| 0.16 | −0.0182 | −0.0206 | −0.0040 |
| 0.18 | −0.0224 | −0.0250 | −0.0050 |
| 0.20 | −0.0269 | −0.0294 | −0.0060 |
| 0.22 | −0.0314 | −0.0338 | −0.0072 |
| 0.24 | −0.0360 | −0.0381 | −0.0084 |

Its rise is its mean move away from the gap at ±0.04 Å⁻¹, and a parabola has m/mₑ = 3.81 eV Å² × k² over that rise. These masses are the fitted series' at this one point, and the next section's average over all the warm carriers. A rise that is smaller than the fit's miss of 1.4 meV gives only a rough one.

| Along | Rise (meV) | Mass (mₑ) |
| --- | --- | --- |
| [−2 1 0] | 1.20 | 5.1 |
| (0.39, 0.90, 0.17) | 1.50 | 4.1 |
| (0.00, −0.19, 0.98) | 0.20 | flat |

The band at the electrons' edge, in eV from that edge, through k = (0, 0.5, 0):

| Distance (Å⁻¹) | Along (−0.50, 0.18, −0.85) | Along [1 2 0] | Along [1 −1 −1] |
| --- | --- | --- | --- |
| −0.24 | 0.0770 | 0.0343 | 0.0173 |
| −0.22 | 0.0693 | 0.0300 | 0.0142 |
| −0.20 | 0.0604 | 0.0258 | 0.0115 |
| −0.18 | 0.0510 | 0.0218 | 0.0091 |
| −0.16 | 0.0414 | 0.0180 | 0.0072 |
| −0.14 | 0.0323 | 0.0144 | 0.0055 |
| −0.12 | 0.0240 | 0.0110 | 0.0040 |
| −0.10 | 0.0168 | 0.0080 | 0.0028 |
| −0.08 | 0.0107 | 0.0053 | 0.0018 |
| −0.06 | 0.0060 | 0.0030 | 0.0010 |
| −0.04 | 0.0026 | 0.0013 | 0.0004 |
| −0.02 | 0.0006 | 0.0003 | 0.0001 |
| 0.00 | 0.0000 | 0.0000 | 0.0000 |
| 0.02 | 0.0006 | 0.0003 | 0.0001 |
| 0.04 | 0.0026 | 0.0013 | 0.0004 |
| 0.06 | 0.0060 | 0.0030 | 0.0010 |
| 0.08 | 0.0107 | 0.0053 | 0.0018 |
| 0.10 | 0.0168 | 0.0080 | 0.0028 |
| 0.12 | 0.0240 | 0.0110 | 0.0040 |
| 0.14 | 0.0323 | 0.0144 | 0.0055 |
| 0.16 | 0.0414 | 0.0180 | 0.0072 |
| 0.18 | 0.0510 | 0.0218 | 0.0091 |
| 0.20 | 0.0604 | 0.0258 | 0.0115 |
| 0.22 | 0.0693 | 0.0300 | 0.0142 |
| 0.24 | 0.0770 | 0.0343 | 0.0173 |

Its rises and masses are found in the same way. A rise that is smaller than the fit's miss gives only a rough mass.

| Along | Rise (meV) | Mass (mₑ) |
| --- | --- | --- |
| (−0.50, 0.18, −0.85) | 2.60 | 2.3 |
| [1 2 0] | 1.30 | 4.7 |
| [1 −1 −1] | 0.40 | 15 |

### Effective masses

The mass that counts for conduction averages over every valley and band that the carriers occupy. With one time τ between collisions, σ = ne²τ/m, so the calculated σ/τ and n give the tensor 1/m without any knowledge of τ.

For holes at 300 K, BoltzTraP2 returned these densities and conductivities, with σ/τ in 10¹⁶ S/(m s):

| Fermi level into the band (eV) | Holes per cm³ | xx | xy | xz | yy | yz | zz |
| --- | --- | --- | --- | --- | --- | --- | --- |
| −0.280 | 1.22×10¹⁶ | 0.0030 | −0.0003 | −0.0001 | 0.0024 | 0.0003 | 0.0011 |
| −0.260 | 2.65×10¹⁶ | 0.0065 | −0.0006 | −0.0001 | 0.0052 | 0.0005 | 0.0024 |
| −0.240 | 5.73×10¹⁶ | 0.0141 | −0.0013 | −0.0003 | 0.0113 | 0.0012 | 0.0052 |
| −0.220 | 1.24×10¹⁷ | 0.0306 | −0.0029 | −0.0006 | 0.0245 | 0.0026 | 0.0113 |
| −0.200 | 2.69×10¹⁷ | 0.0662 | −0.0062 | −0.0014 | 0.0530 | 0.0056 | 0.0245 |
| −0.180 | 5.84×10¹⁷ | 0.1435 | −0.0134 | −0.0029 | 0.1149 | 0.0121 | 0.0531 |
| −0.160 | 1.26×10¹⁸ | 0.3109 | −0.0291 | −0.0063 | 0.2488 | 0.0262 | 0.1151 |
| −0.140 | 2.74×10¹⁸ | 0.6730 | −0.0629 | −0.0137 | 0.5383 | 0.0567 | 0.2491 |
| −0.120 | 5.93×10¹⁸ | 1.4539 | −0.1359 | −0.0294 | 1.1625 | 0.1224 | 0.5380 |
| −0.100 | 1.28×10¹⁹ | 3.1288 | −0.2925 | −0.0625 | 2.4993 | 0.2627 | 1.1576 |
| −0.080 | 2.74×10¹⁹ | 6.6781 | −0.6248 | −0.1299 | 5.3238 | 0.5573 | 2.4696 |
| −0.060 | 5.83×10¹⁹ | 14.0099 | −1.3125 | −0.2569 | 11.1214 | 1.1541 | 5.1761 |

Between those rows, the 1.0×10¹⁷ holes per cm³ of a net doping of 10¹⁷ have this σ/τ, in the same unit:

```
    0.024592    -0.002298    -0.000503
   -0.002298     0.019679     0.002076
   -0.000503     0.002076     0.009102
```

Dividing by ne²/mₑ = 0.2818, also in that unit, gives 1/m in 1/mₑ:

```
    0.08727    -0.00815    -0.00178
   -0.00815     0.06983     0.00737
   -0.00178     0.00737     0.03230
```

Its principal masses are 11 along [2 −1 0], 15 along (0.39, 0.90, 0.17) and over 30 along (0.00, −0.19, 0.98). The conductivity mass of grains side by side is their harmonic mean, 15.8 mₑ. The Fermi level lies 0.226 eV from the edge, inside the gap, where one parabolic band of free electrons would hold 4.07×10¹⁵ per cm³. The density-of-states mass is therefore (1.00×10¹⁷/4.07×10¹⁵)^(2/3) = 8.46 mₑ.

With four different tenths of the k-points left out of the fit, though never the two at the edges, the conductivity mass is 15.86, 15.87, 15.84 and 15.89. Its largest change, 0.048 mₑ, is taken as the error from the sampling.

For electrons at 300 K, BoltzTraP2 returned these densities and conductivities, with σ/τ in 10¹⁶ S/(m s):

| Fermi level into the band (eV) | Electrons per cm³ | xx | xy | xz | yy | yz | zz |
| --- | --- | --- | --- | --- | --- | --- | --- |
| −0.264 | 1.39×10¹⁶ | 0.0045 | −0.0001 | 0.0036 | 0.0039 | −0.0013 | 0.0083 |
| −0.244 | 3.02×10¹⁶ | 0.0097 | −0.0003 | 0.0079 | 0.0085 | −0.0029 | 0.0179 |
| −0.224 | 6.55×10¹⁶ | 0.0210 | −0.0005 | 0.0171 | 0.0184 | −0.0063 | 0.0389 |
| −0.204 | 1.42×10¹⁷ | 0.0456 | −0.0012 | 0.0370 | 0.0400 | −0.0137 | 0.0843 |
| −0.184 | 3.08×10¹⁷ | 0.0987 | −0.0026 | 0.0803 | 0.0866 | −0.0297 | 0.1828 |
| −0.164 | 6.67×10¹⁷ | 0.2139 | −0.0056 | 0.1739 | 0.1877 | −0.0644 | 0.3960 |
| −0.144 | 1.44×10¹⁸ | 0.4633 | −0.0121 | 0.3765 | 0.4064 | −0.1394 | 0.8575 |
| −0.124 | 3.13×10¹⁸ | 1.0021 | −0.0263 | 0.8144 | 0.8789 | −0.3020 | 1.8551 |
| −0.104 | 6.75×10¹⁸ | 2.1621 | −0.0574 | 1.7571 | 1.8962 | −0.6533 | 4.0039 |
| −0.084 | 1.45×10¹⁹ | 4.6402 | −0.1267 | 3.7708 | 4.0687 | −1.4102 | 8.5988 |
| −0.064 | 3.11×10¹⁹ | 9.8484 | −0.2844 | 8.0015 | 8.6320 | −3.0288 | 18.2760 |
| −0.044 | 6.55×10¹⁹ | 20.4348 | −0.6562 | 16.5960 | 17.8981 | −6.4373 | 38.0316 |

Between those rows, the 1.0×10¹⁷ electrons per cm³ of a net doping of 10¹⁷ have this σ/τ, in the same unit:

```
    0.032106    -0.000832     0.026097
   -0.000832     0.028162    -0.009654
    0.026097    -0.009654     0.059424
```

Dividing by ne²/mₑ = 0.2818, also in that unit, gives 1/m in 1/mₑ:

```
    0.11393    -0.00295     0.09261
   -0.00295     0.09994    -0.03426
    0.09261    -0.03426     0.21088
```

Its principal masses are 3.7 along (0.50, −0.18, 0.85), 10 along [1 2 0] and 19 along [1 −1 −1]. The conductivity mass of grains side by side is their harmonic mean, 7.06 mₑ. The Fermi level lies 0.213 eV from the edge, inside the gap, where one parabolic band of free electrons would hold 6.68×10¹⁵ per cm³. The density-of-states mass is therefore (1.00×10¹⁷/6.68×10¹⁵)^(2/3) = 6.08 mₑ.

With four different tenths of the k-points left out of the fit, though never the two at the edges, the conductivity mass is 7.127, 7.038, 6.997 and 7.077. Its largest change, 0.066 mₑ, is taken as the error from the sampling. BoltzTraP2's four fits and sums, for both carriers, took 29 s on 4 CPUs (Intel Xeon @ 2.80GHz).

Hotter carriers reach further from the edge, where a band is no longer a parabola and other valleys begin:

| Carriers | T (K) | Lightest | Middle | Heaviest | Conductivity mass | Density-of-states mass |
| --- | --- | --- | --- | --- | --- | --- |
| holes | 300 | 11.0 | 14.8 | over 30 | 15.8 | 8.46 |
| holes | 600 | 20.3 | 29.0 | over 30 | 29.8 | 6.39 |
| holes | 900 | over 30 | over 30 | over 30 | over 30 | 5.06 |
| electrons | 300 | 3.67 | 10.0 | 19.0 | 7.06 | 6.08 |
| electrons | 600 | 7.23 | 19.8 | over 30 | 13.8 | 6.27 |
| electrons | 900 | 11.7 | over 30 | over 30 | 21.9 | 6.19 |

### The undoped crystal

A band holds carriers as N = 2(m kT/2πħ²)^(3/2) levels at its edge would, with m the density-of-states mass above. Heat then excites nᵢ = √(N_c N_v) exp(−E_g/2kT) of each kind. The gap is 1.640 + 1.164 = 2.804 eV, with the correction from the dielectric-dependent hybrid of r²SCAN, and is kept at its value for atoms at rest. Hybrids differ in how much exact exchange they mix in, and so in the gap. In the calculation of this polymorph's optics, HSE06 widens it by 2.494 − 1.648 = 0.846 eV. That would multiply nᵢ at 300 K by exp((1.164 − 0.846) eV/2kT), which is about 470, and shows how uncertain nᵢ is.

| T (K) | N_c (per cm³) | N_v (per cm³) | E_g/2kT | nᵢ (per cm³) | Fermi level above the valence top (eV) |
| --- | --- | --- | --- | --- | --- |
| 300 | 3.76×10²⁰ | 6.17×10²⁰ | 54.23 | 0.00136 | 1.408 |
| 600 | 1.12×10²¹ | 1.15×10²¹ | 27.11 | 1.90×10⁹ | 1.403 |
| 900 | 2.01×10²¹ | 1.48×10²¹ | 18.08 | 2.44×10¹³ | 1.390 |

### Limits

A mass's error bar is its largest change when a tenth of the k-points is left out of the fit. That covers the sampling alone, and not the functional or the model. Spin–orbit coupling is left out of F2-1, though heavy elements make up much of a band edge in the run that relaxed the cell, so that side's mass is uncertain. No Boltzmann mobility is given for holes. The holes' conductivity mass is over 3 electron masses, so they would go only about an atomic spacing between collisions, and band transport doesn't describe them. No Boltzmann mobility is given for electrons. The electrons' conductivity mass is over 3 electron masses, so they would go only about an atomic spacing between collisions, and band transport doesn't describe them. Whether the crystal can be doped is a question for its defects.

## Thermoelectric transport in KTlV6Ag2Au2O18 (F2)

The bands are VASP's, in r²SCAN, with a Hubbard U where the polymorph has one.

The values are those of one ordering, F2-1, which stands for 94% of the polymorph at 300 K. The other orderings are left out, and so is the scattering by disorder. The bands, and any rates of scattering, are those of the calculation of the carriers.

### From the bands alone

The Seebeck coefficient S is the mean entropy that a carrier takes with it, over its charge. It depends on how the time between collisions changes with energy, and not on its size, so with few carriers, all of one kind, the bands nearly settle it. Rigid bands are filled to each doping. Two simple models show how much it hangs on the scattering: one time for all carriers, and a rate in proportion to the density of states, as sound waves give. σ/τ is the conductivity for each second of that one time. A mean S is tr(σS)/tr σ, in which each direction counts by its conductivity, so off-diagonal terms can put it outside the three entries shown. The second model's rate can turn the sign of S, which is that model's doing and no prediction. Where heat excites about as many carriers as the doping gives, electrons and holes cancel in S, which then hangs on the gap and on the ratio of their times.

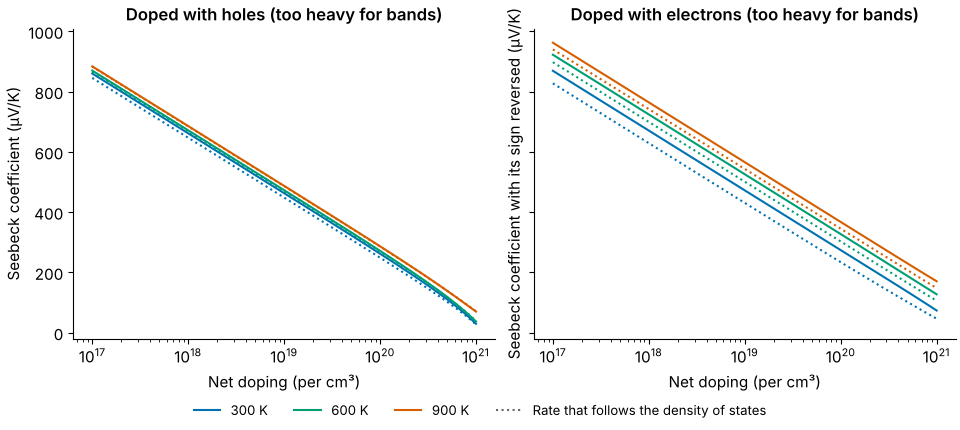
The Seebeck coefficient of KTlV6Ag2Au2O18 (F2) from its bands alone, for grains side by side. Solid lines give every carrier the same time between collisions, and dotted ones a rate of scattering in proportion to the density of states. Where the carriers are too heavy for bands, the values are only formal.

With holes, which are too heavy for band transport, so that these are formal values, BoltzTraP2's sums give the following, with S in μV/K:

| T (K) | Net doping per cm³ | Fermi level into the band (eV) | S xx | S yy | S zz | Mean S | Mean S in the second model | σ/τ (S/(m s)) |
| --- | --- | --- | --- | --- | --- | --- | --- | --- |
| 300 | 10¹⁷ | −0.226 | +865 | +853 | +863 | +860 | +845 | 1.78×10¹⁴ |
| 300 | 3×10¹⁷ | −0.197 | +771 | +758 | +768 | +765 | +751 | 5.34×10¹⁴ |
| 300 | 10¹⁸ | −0.166 | +667 | +655 | +665 | +662 | +647 | 1.78×10¹⁵ |
| 300 | 3×10¹⁸ | −0.138 | +572 | +560 | +570 | +567 | +552 | 5.33×10¹⁵ |
| 300 | 10¹⁹ | −0.106 | +468 | +456 | +466 | +463 | +448 | 1.77×10¹⁶ |
| 300 | 3×10¹⁹ | −0.078 | +373 | +361 | +371 | +368 | +353 | 5.27×10¹⁶ |
| 300 | 10²⁰ | −0.045 | +267 | +255 | +265 | +262 | +249 | 1.70×10¹⁷ |
| 300 | 3×10²⁰ | −0.013 | +167 | +154 | +164 | +161 | +151 | 4.64×10¹⁷ |
| 300 | 10²¹ | +0.033 | +34 | +22 | +31 | +30 | +27 | 1.03×10¹⁸ |
| 600 | 10¹⁷ | −0.483 | +872 | +865 | +875 | +870 | +866 | 9.45×10¹³ |
| 600 | 3×10¹⁷ | −0.426 | +777 | +771 | +781 | +775 | +772 | 2.83×10¹⁴ |
| 600 | 10¹⁸ | −0.364 | +673 | +667 | +677 | +672 | +668 | 9.45×10¹⁴ |
| 600 | 3×10¹⁸ | −0.307 | +579 | +572 | +583 | +577 | +573 | 2.83×10¹⁵ |
| 600 | 10¹⁹ | −0.245 | +475 | +468 | +479 | +473 | +470 | 9.41×10¹⁵ |
| 600 | 3×10¹⁹ | −0.188 | +379 | +373 | +383 | +378 | +374 | 2.80×10¹⁶ |
| 600 | 10²⁰ | −0.124 | +273 | +267 | +278 | +272 | +269 | 9.06×10¹⁶ |
| 600 | 3×10²⁰ | −0.062 | +172 | +165 | +177 | +170 | +168 | 2.48×10¹⁷ |
| 600 | 10²¹ | +0.023 | +37 | +32 | +51 | +37 | +39 | 5.60×10¹⁷ |
| 900 | 10¹⁷ | −0.745 | +879 | +878 | +910 | +884 | +883 | 6.41×10¹³ |
| 900 | 3×10¹⁷ | −0.660 | +785 | +783 | +816 | +789 | +788 | 1.92×10¹⁴ |
| 900 | 10¹⁸ | −0.566 | +681 | +679 | +713 | +686 | +685 | 6.41×10¹⁴ |
| 900 | 3×10¹⁸ | −0.481 | +586 | +585 | +618 | +591 | +590 | 1.92×10¹⁵ |
| 900 | 10¹⁹ | −0.387 | +483 | +481 | +514 | +487 | +486 | 6.39×10¹⁵ |
| 900 | 3×10¹⁹ | −0.302 | +387 | +386 | +419 | +392 | +391 | 1.90×10¹⁶ |
| 900 | 10²⁰ | −0.206 | +282 | +280 | +315 | +287 | +286 | 6.17×10¹⁶ |
| 900 | 3×10²⁰ | −0.114 | +181 | +180 | +221 | +187 | +187 | 1.70×10¹⁷ |
| 900 | 10²¹ | +0.009 | +55 | +58 | +127 | +70 | +71 | 4.03×10¹⁷ |

With four different tenths of the k-points left out of the fit, the mean S at 300 K and 10¹⁹ holes per cm³ is +462.9, +462.7, +462.8 and +463.0.

With electrons, which are too heavy for band transport, so that these are formal values, BoltzTraP2's sums give the following, with S in μV/K:

| T (K) | Net doping per cm³ | Fermi level into the band (eV) | S xx | S yy | S zz | Mean S | Mean S in the second model | σ/τ (S/(m s)) |
| --- | --- | --- | --- | --- | --- | --- | --- | --- |
| 300 | 10¹⁷ | −0.213 | −869 | −864 | −875 | −869 | −827 | 3.99×10¹⁴ |
| 300 | 3×10¹⁷ | −0.184 | −774 | −769 | −780 | −774 | −733 | 1.20×10¹⁵ |
| 300 | 10¹⁸ | −0.153 | −670 | −665 | −676 | −671 | −629 | 3.99×10¹⁵ |
| 300 | 3×10¹⁸ | −0.125 | −576 | −571 | −582 | −576 | −534 | 1.20×10¹⁶ |
| 300 | 10¹⁹ | −0.094 | −472 | −467 | −478 | −472 | −431 | 3.97×10¹⁶ |
| 300 | 3×10¹⁹ | −0.065 | −377 | −373 | −383 | −378 | −336 | 1.18×10¹⁷ |
| 300 | 10²⁰ | −0.032 | −274 | −269 | −279 | −274 | −234 | 3.83×10¹⁷ |
| 300 | 3×10²⁰ | +0.001 | −179 | −177 | −185 | −179 | −143 | 1.06×10¹⁸ |
| 300 | 10²¹ | +0.045 | −75 | −78 | −81 | −74 | −46 | 2.62×10¹⁸ |
| 600 | 10¹⁷ | −0.482 | −926 | −924 | −927 | −922 | −898 | 2.04×10¹⁴ |
| 600 | 3×10¹⁷ | −0.425 | −831 | −830 | −833 | −828 | −803 | 6.12×10¹⁴ |
| 600 | 10¹⁸ | −0.363 | −727 | −726 | −729 | −724 | −699 | 2.04×10¹⁵ |
| 600 | 3×10¹⁸ | −0.306 | −633 | −631 | −635 | −630 | −605 | 6.12×10¹⁵ |
| 600 | 10¹⁹ | −0.244 | −529 | −527 | −531 | −526 | −501 | 2.04×10¹⁶ |
| 600 | 3×10¹⁹ | −0.186 | −434 | −433 | −436 | −431 | −406 | 6.07×10¹⁶ |
| 600 | 10²⁰ | −0.123 | −331 | −329 | −332 | −327 | −303 | 1.98×10¹⁷ |
| 600 | 3×10²⁰ | −0.063 | −236 | −235 | −237 | −232 | −208 | 5.62×10¹⁷ |
| 600 | 10²¹ | +0.010 | −132 | −132 | −132 | −127 | −106 | 1.53×10¹⁸ |
| 900 | 10¹⁷ | −0.768 | −968 | −962 | −971 | −962 | −940 | 1.29×10¹⁴ |
| 900 | 3×10¹⁷ | −0.683 | −874 | −868 | −877 | −868 | −846 | 3.86×10¹⁴ |
| 900 | 10¹⁸ | −0.590 | −770 | −764 | −774 | −764 | −742 | 1.29×10¹⁵ |
| 900 | 3×10¹⁸ | −0.505 | −676 | −669 | −679 | −670 | −647 | 3.85×10¹⁵ |
| 900 | 10¹⁹ | −0.411 | −572 | −566 | −575 | −566 | −543 | 1.28×10¹⁶ |
| 900 | 3×10¹⁹ | −0.326 | −477 | −471 | −481 | −471 | −449 | 3.83×10¹⁶ |
| 900 | 10²⁰ | −0.231 | −374 | −367 | −377 | −367 | −345 | 1.26×10¹⁷ |
| 900 | 3×10²⁰ | −0.143 | −279 | −273 | −283 | −273 | −251 | 3.63×10¹⁷ |
| 900 | 10²¹ | −0.040 | −178 | −170 | −182 | −171 | −148 | 1.05×10¹⁸ |

With four different tenths of the k-points left out of the fit, the mean S at 300 K and 10¹⁹ electrons per cm³ is −471.2, −471.8, −470.8 and −471.9.

### Limits

The error bar on a Seebeck coefficient from the bands alone is its largest change when a tenth of the k-points is left out of the fit. That covers the sampling alone, and not the functional or the model. Spin–orbit coupling is left out of F2-1, though heavy elements make up much of a band edge in the run that relaxed the cell, so that side's mass is uncertain. No power factor is given for holes. The holes' conductivity mass is over 3 electron masses, so they would go only about an atomic spacing between collisions, and band transport doesn't describe them. No power factor is given for electrons. The electrons' conductivity mass is over 3 electron masses, so they would go only about an atomic spacing between collisions, and band transport doesn't describe them. The holes are so heavy that they may hop, and the Seebeck coefficient of a band then doesn't apply. The electrons are so heavy that they may hop, and the Seebeck coefficient of a band then doesn't apply. The bands are taken as rigid, and as they are at 0 K. Whether the crystal can be doped so far, or survives these temperatures, isn't decided here.
